# Simulated properties of Sr3Sn2Mo7O28, polymorph S33

The nominal charges in Sr3Sn2Mo7O28 are Sr +2, Sn +4, Mo +6 and O -2. A structure search gave the polymorphs and their orderings their names. “The learned potential” is the interatomic potential of that search. Our DFT code, like VASP, is a plane-wave DFT code. These logs supplement a report on the compound, whose other calculations supply the inputs that aren't derived here.

S33, an ordered state, as relaxed in r²SCAN+rVV10 with no U, in fractional coordinates:
P1; a 6.829, b 6.845, c 14.534, α 86.8, β 81.3, γ 82.2
Sr 0.216 0.160 0.903
Sr 0.942 0.551 0.095
Sr 0.094 0.302 0.495
Sn 0.643 0.919 0.253
Sn 0.495 0.802 0.732
Mo 0.736 0.825 0.481
Mo 0.383 0.673 0.988
Mo 0.120 0.054 0.242
Mo 0.461 0.463 0.269
Mo 0.031 0.652 0.727
Mo 0.769 0.044 0.000
Mo 0.553 0.277 0.656
O 0.574 0.911 0.394
O 0.423 0.278 0.563
O 0.398 0.785 0.870
O 0.614 0.631 0.027
O 0.806 0.226 0.621
O 0.206 0.828 0.058
O 0.941 0.903 0.921
O 0.271 0.456 0.987
O 0.870 0.268 0.995
O 0.584 0.857 0.594
O 0.365 0.915 0.223
O 0.665 0.618 0.241
O 0.533 0.081 0.965
O 0.934 0.887 0.275
O 0.091 0.455 0.803
O 0.778 0.766 0.759
O 0.051 0.560 0.618
O 0.342 0.498 0.381
O 0.118 0.208 0.332
O 0.764 0.924 0.116
O 0.063 0.206 0.149
O 0.465 0.101 0.748
O 0.504 0.511 0.711
O 0.827 0.580 0.464
O 0.200 0.839 0.718
O 0.930 0.963 0.476
O 0.597 0.218 0.253
O 0.288 0.509 0.193
Sr has 7 or 8 O at 2.45–2.91 Å; Sn has 6 O at 2.01–2.06 Å; Mo has 4 O at 1.72–1.85 Å.
By those neighbours, the Sr polyhedra share edges with one another and form isolated groups; no two Sn share an anion; no two Mo share an anion. All the bonds between cations and anions together form a three-dimensional network.

A calculation below may use another cell or other axes, or relax the structure again.

## Charges and bonding of Sr3Sn2Mo7O28 in polymorph S33

It is one ordered structure, in space group P1.

Bader's analysis divides space at the surfaces across which the electron density has no gradient, so that each nucleus has a basin. The basins were found in the density of all electrons, rebuilt from the projector-augmented waves, with the weights of Yu and Trinkle in critic2. The smooth valence density was then added up in them, since a grid can't resolve the cusps at the nuclei.

The cell has 40 atoms, and these vectors in Å, which fix the axes x, y and z and all fractional coordinates: a₁ = (6.8294, -0.0088, 0.0054); a₂ = (0.9330, 6.7809, -0.0040); a₃ = (2.1763, 0.5362, 14.3597). The density is that of r²SCAN+rVV10 in VASP at 600 eV, on a 3×3×2 mesh of k-points, and is tabulated on a grid of 100×100×216 points.

```
       N       E                     dE             d eps       ncg     rms          rms(c)
DAV:   1    -0.548228979129E+03   -0.54823E+03   -0.87292E+00  7656   0.229E+01    0.152E+01
DAV:   2    -0.547894025389E+03    0.33495E+00   -0.17594E+00  7400   0.124E+01    0.779E+00
DAV:   3    -0.547892627538E+03    0.13979E-02   -0.36914E-01  7664   0.594E+00    0.304E+00
DAV:   4    -0.547847166441E+03    0.45461E-01   -0.84915E-02  7640   0.274E+00    0.499E-01
DAV:   5    -0.547850833139E+03   -0.36667E-02   -0.27989E-02  7496   0.797E-01    0.469E-01
DAV:   6    -0.547850746871E+03    0.86267E-04   -0.21159E-03  7336   0.334E-01    0.371E-01
DAV:   7    -0.547850668166E+03    0.78705E-04   -0.54645E-04  7232   0.180E-01    0.148E-01
DAV:   8    -0.547850619152E+03    0.49015E-04   -0.22039E-04  6504   0.139E-01    0.388E-02
DAV:   9    -0.547850618200E+03    0.95159E-06   -0.85089E-05  5104   0.646E-02
   1 F= -.54785062E+03 E0= -.54785062E+03  d E =-.113091E-11
```

This is critic2's table, with the atoms in order of atomic number. Volumes are in bohr³, each of 0.14818 Å³. The last column has the valence electrons in each basin, and the columns cp, ncp and mult, which label the sites, aren't used. Nor are Pop and Lap, the sums of the whole density and its Laplacian, which the cusps spoil.

```
* Integrated atomic properties
# Integrable properties 1 to 4
# Id   cp   ncp   Name  Z   mult     Volume            Pop             Lap          electrons
  1    1    1      O    8   --   1.34820425E+02  9.12948037E+00 -3.20044330E-01  7.11106380E+00
  2    2    2      O    8   --   1.39864628E+02  8.93726688E+00 -2.03022303E-01  6.96183949E+00
  3    3    3      O    8   --   1.01513591E+02  9.16363482E+00  4.24215705E-01  7.16873787E+00
  4    4    4      O    8   --   1.21284873E+02  9.02030907E+00 -3.31781376E-02  7.01583328E+00
  5    5    5      O    8   --   1.37669430E+02  8.91295640E+00  1.85783188E-01  6.94686667E+00
  6    6    6      O    8   --   1.03210922E+02  8.95475377E+00  4.97610042E-02  6.99072878E+00
  7    7    7      O    8   --   1.26739082E+02  9.04470407E+00 -7.98429649E-02  6.98892390E+00
  8    8    8      O    8   --   1.16900221E+02  9.05661993E+00  6.38523183E-03  7.06700727E+00
  9    9    9      O    8   --   1.22955763E+02  9.16908120E+00 -2.33819758E-01  7.04970965E+00
  10   10   10     O    8   --   1.19177303E+02  9.10266780E+00  4.01619221E-01  7.14322243E+00
  11   11   11     O    8   --   1.06181508E+02  9.06119374E+00 -1.10741268E+00  7.11011309E+00
  12   12   12     O    8   --   1.11235443E+02  9.15079444E+00 -1.27463260E+00  7.16572986E+00
  13   13   13     O    8   --   1.28686198E+02  9.00131792E+00  3.12844987E-01  7.02643377E+00
  14   14   14     O    8   --   1.11509186E+02  9.06671648E+00  4.76297631E-01  7.11475128E+00
  15   15   15     O    8   --   1.44895833E+02  8.95949432E+00 -4.88588189E-02  6.99127855E+00
  16   16   16     O    8   --   1.20597063E+02  9.09659475E+00 -1.09892234E-01  7.10069543E+00
  17   17   17     O    8   --   1.28887398E+02  8.97152674E+00  4.49190411E-02  6.95950161E+00
  18   18   18     O    8   --   1.47297859E+02  8.92384944E+00 -3.84950450E-02  6.93469836E+00
  19   19   19     O    8   --   1.25216155E+02  8.96982548E+00  2.76698211E-01  6.97926197E+00
  20   20   20     O    8   --   9.48649211E+01  9.14851329E+00 -7.26348778E-02  7.17382325E+00
  21   21   21     O    8   --   1.11045843E+02  8.95212376E+00  4.03983218E-02  6.95724727E+00
  22   22   22     O    8   --   1.12752832E+02  9.12891232E+00 -3.11463938E-01  7.15683153E+00
  23   23   23     O    8   --   1.21194827E+02  9.09987585E+00 -1.18773344E+00  7.12550313E+00
  24   24   24     O    8   --   1.40572211E+02  9.01696750E+00 -5.38136190E-02  6.96739579E+00
  25   25   25     O    8   --   1.33778095E+02  9.29596568E+00 -1.41189340E-01  7.11036237E+00
  26   26   26     O    8   --   1.44740696E+02  8.98345007E+00 -1.46211326E-01  6.93490777E+00
  27   27   27     O    8   --   1.23008527E+02  9.11342629E+00 -9.31393121E-01  7.13906262E+00
  28   28   28     O    8   --   1.18622488E+02  8.94494314E+00 -3.52613622E-02  6.93022950E+00
  29   29   29     Sr   38  --   1.20168654E+02  3.59893100E+01 -6.00058821E-02  8.30161385E+00
  30   30   30     Sr   38  --   1.19790965E+02  3.49906789E+01  7.97625975E-03  8.29403569E+00
  31   31   31     Sr   38  --   1.30178566E+02  3.51258475E+01 -1.93588134E-01  8.26667360E+00
  32   32   32     Mo   42  --   7.78153342E+01  3.76517808E+01  1.39648470E-01  1.12985314E+01
  33   33   33     Mo   42  --   7.57594443E+01  3.76876685E+01  1.99574908E-01  1.13216181E+01
  34   34   34     Mo   42  --   7.52837193E+01  3.80257956E+01  2.83346609E-02  1.12906153E+01
  35   35   35     Mo   42  --   7.66003944E+01  3.92394263E+01  4.50940248E-01  1.13117340E+01
  36   36   36     Mo   42  --   7.69919659E+01  4.11961295E+01  4.79667214E-01  1.12918256E+01
  37   37   37     Mo   42  --   7.82648173E+01  3.85580249E+01 -1.80980835E-01  1.13323443E+01
  38   38   38     Mo   42  --   7.74137296E+01  3.79669492E+01 -4.49032128E-02  1.13003477E+01
  39   39   39     Sn   50  --   6.55149655E+01  4.56664005E+01  2.83473258E+00  1.13445251E+01
  40   40   40     Sn   50  --   6.49650472E+01  4.57215942E+01  4.48581080E-01  1.13243746E+01
------------------------------------------------------------------------------------------------
  Sum                            4.48797093E+03  7.21196571E+02 -2.67726397E-11  3.24000000E+02
```

critic2 took 7.6 s, reading the grids included, with 16 threads (Intel(R) Xeon(R) Processor @ 2.80GHz).

The basins hold 324.000 of the cell's 324 valence electrons, and fill 665.05 of its 665.05 Å³. An atom's charge is the valence count that the calculation gives it, less the electrons N in its basin. Its radius is that of a sphere of the basin's volume.

| Site | Atoms | Fractional position | Valence | N | Charge (e) | Volume (Å³) | Radius (Å) |
| --- | --- | --- | --- | --- | --- | --- | --- |
| Sr1 | 1 | 0.216 0.160 0.903 | 10 | 8.302 | +1.698 | 17.81 | 1.62 |
| Sr2 | 1 | 0.942 0.551 0.095 | 10 | 8.294 | +1.706 | 17.75 | 1.62 |
| Sr3 | 1 | 0.094 0.302 0.495 | 10 | 8.267 | +1.733 | 19.29 | 1.66 |
| Sn1 | 1 | 0.643 0.919 0.253 | 14 | 11.345 | +2.655 | 9.71 | 1.32 |
| Sn2 | 1 | 0.495 0.802 0.732 | 14 | 11.324 | +2.676 | 9.63 | 1.32 |
| Mo1 | 1 | 0.736 0.825 0.481 | 14 | 11.299 | +2.701 | 11.53 | 1.40 |
| Mo2 | 1 | 0.383 0.673 0.988 | 14 | 11.322 | +2.678 | 11.23 | 1.39 |
| Mo3 | 1 | 0.120 0.054 0.242 | 14 | 11.291 | +2.709 | 11.16 | 1.39 |
| Mo4 | 1 | 0.461 0.463 0.269 | 14 | 11.312 | +2.688 | 11.35 | 1.39 |
| Mo5 | 1 | 0.031 0.652 0.727 | 14 | 11.292 | +2.708 | 11.41 | 1.40 |
| Mo6 | 1 | 0.769 0.044 0.000 | 14 | 11.332 | +2.668 | 11.60 | 1.40 |
| Mo7 | 1 | 0.553 0.277 0.656 | 14 | 11.300 | +2.700 | 11.47 | 1.40 |
| O1 | 1 | 0.574 0.911 0.394 | 6 | 7.111 | -1.111 | 19.98 | 1.68 |
| O2 | 1 | 0.423 0.278 0.563 | 6 | 6.962 | -0.962 | 20.73 | 1.70 |
| O3 | 1 | 0.398 0.785 0.870 | 6 | 7.169 | -1.169 | 15.04 | 1.53 |
| O4 | 1 | 0.614 0.631 0.027 | 6 | 7.016 | -1.016 | 17.97 | 1.62 |
| O5 | 1 | 0.806 0.226 0.621 | 6 | 6.947 | -0.947 | 20.40 | 1.70 |
| O6 | 1 | 0.206 0.828 0.058 | 6 | 6.991 | -0.991 | 15.29 | 1.54 |
| O7 | 1 | 0.941 0.903 0.921 | 6 | 6.989 | -0.989 | 18.78 | 1.65 |
| O8 | 1 | 0.271 0.456 0.987 | 6 | 7.067 | -1.067 | 17.32 | 1.61 |
| O9 | 1 | 0.870 0.268 0.995 | 6 | 7.050 | -1.050 | 18.22 | 1.63 |
| O10 | 1 | 0.584 0.857 0.594 | 6 | 7.143 | -1.143 | 17.66 | 1.62 |
| O11 | 1 | 0.365 0.915 0.223 | 6 | 7.110 | -1.110 | 15.73 | 1.55 |
| O12 | 1 | 0.665 0.618 0.241 | 6 | 7.166 | -1.166 | 16.48 | 1.58 |
| O13 | 1 | 0.533 0.081 0.965 | 6 | 7.026 | -1.026 | 19.07 | 1.66 |
| O14 | 1 | 0.934 0.887 0.275 | 6 | 7.115 | -1.115 | 16.52 | 1.58 |
| O15 | 1 | 0.091 0.455 0.803 | 6 | 6.991 | -0.991 | 21.47 | 1.72 |
| O16 | 1 | 0.778 0.766 0.759 | 6 | 7.101 | -1.101 | 17.87 | 1.62 |
| O17 | 1 | 0.051 0.560 0.618 | 6 | 6.960 | -0.960 | 19.10 | 1.66 |
| O18 | 1 | 0.342 0.498 0.381 | 6 | 6.935 | -0.935 | 21.83 | 1.73 |
| O19 | 1 | 0.118 0.208 0.332 | 6 | 6.979 | -0.979 | 18.56 | 1.64 |
| O20 | 1 | 0.764 0.924 0.116 | 6 | 7.174 | -1.174 | 14.06 | 1.50 |
| O21 | 1 | 0.063 0.206 0.149 | 6 | 6.957 | -0.957 | 16.46 | 1.58 |
| O22 | 1 | 0.465 0.101 0.749 | 6 | 7.157 | -1.157 | 16.71 | 1.59 |
| O23 | 1 | 0.504 0.511 0.711 | 6 | 7.125 | -1.125 | 17.96 | 1.62 |
| O24 | 1 | 0.827 0.580 0.464 | 6 | 6.967 | -0.967 | 20.83 | 1.71 |
| O25 | 1 | 0.200 0.839 0.718 | 6 | 7.110 | -1.110 | 19.82 | 1.68 |
| O26 | 1 | 0.930 0.963 0.476 | 6 | 6.935 | -0.935 | 21.45 | 1.72 |
| O27 | 1 | 0.597 0.218 0.253 | 6 | 7.139 | -1.139 | 18.23 | 1.63 |
| O28 | 1 | 0.288 0.509 0.193 | 6 | 6.930 | -0.930 | 17.58 | 1.61 |

For an error bar the charges were found again in r²SCAN with lighter settings: 500 eV, a 2×2×1 mesh, a grid of 90×90×180 points and no rVV10.

```
* Integrated atomic properties
# Integrable properties 1 to 4
# Id   cp   ncp   Name  Z   mult     Volume            Pop             Lap          electrons
  1    1    1      O    8   --   1.34642787E+02  9.13900508E+00 -2.62629576E-01  7.10644098E+00
  2    2    2      O    8   --   1.39521059E+02  8.98221640E+00 -6.98767084E-01  6.95778018E+00
  3    3    3      O    8   --   1.00875850E+02  9.11009263E+00 -5.07156039E-01  7.16394104E+00
  4    4    4      O    8   --   1.21478574E+02  9.06939590E+00 -1.85540663E+00  7.01313624E+00
  5    5    5      O    8   --   1.37631623E+02  8.87886241E+00  1.39488981E+00  6.94353467E+00
  6    6    6      O    8   --   1.03089086E+02  8.89495121E+00  1.99521716E-02  6.98733947E+00
  7    7    7      O    8   --   1.26218358E+02  8.96539918E+00  3.33316166E-01  6.98493220E+00
  8    8    8      O    8   --   1.16900748E+02  9.04788986E+00 -3.02940774E-02  7.06439089E+00
  9    9    9      O    8   --   1.22915177E+02  9.09596851E+00  7.55385230E-02  7.04716399E+00
  10   10   10     O    8   --   1.18664721E+02  9.15514017E+00 -5.16826375E-01  7.13842050E+00
  11   11   11     O    8   --   1.06471804E+02  9.10870141E+00  2.05734096E+00  7.10884541E+00
  12   12   12     O    8   --   1.11244075E+02  9.10343797E+00  6.37881182E-01  7.16471544E+00
  13   13   13     O    8   --   1.28633157E+02  9.02805686E+00 -1.71243200E+00  7.02352730E+00
  14   14   14     O    8   --   1.11442238E+02  9.08495558E+00  1.32273755E+00  7.11342116E+00
  15   15   15     O    8   --   1.44742223E+02  8.95960503E+00  5.47847969E-02  6.98769606E+00
  16   16   16     O    8   --   1.20660944E+02  9.10605376E+00 -9.01069738E-03  7.09931868E+00
  17   17   17     O    8   --   1.28327777E+02  8.89841129E+00  2.90688428E-01  6.95504495E+00
  18   18   18     O    8   --   1.46811517E+02  8.89271826E+00  8.17553445E-02  6.93072012E+00
  19   19   19     O    8   --   1.24933735E+02  8.92135549E+00  2.13473313E-01  6.97536565E+00
  20   20   20     O    8   --   9.42605601E+01  9.22322409E+00 -8.87428665E-01  7.16889744E+00
  21   21   21     O    8   --   1.10889697E+02  8.88682130E+00  1.80349250E-02  6.95356099E+00
  22   22   22     O    8   --   1.12614326E+02  9.20709236E+00  8.16867060E-01  7.15514187E+00
  23   23   23     O    8   --   1.21459371E+02  9.19285299E+00  1.69540521E-01  7.12432671E+00
  24   24   24     O    8   --   1.40661953E+02  8.89452755E+00  3.30206663E-01  6.96482040E+00
  25   25   25     O    8   --   1.33823743E+02  9.10207820E+00  6.02970302E-01  7.10898731E+00
  26   26   26     O    8   --   1.44942803E+02  8.87780858E+00  1.39175073E-02  6.93162231E+00
  27   27   27     O    8   --   1.23335044E+02  9.06512512E+00 -8.10382490E-01  7.13856997E+00
  28   28   28     O    8   --   1.18294367E+02  8.97878517E+00 -4.22729172E-01  6.92572542E+00
  29   29   29     Sr   38  --   1.20363903E+02  3.45858586E+01 -7.73910569E-02  8.30141538E+00
  30   30   30     Sr   38  --   1.20259744E+02  3.49256248E+01  1.05199880E-01  8.29445670E+00
  31   31   31     Sr   38  --   1.30325860E+02  3.48250424E+01 -8.41646161E-02  8.26637157E+00
  32   32   32     Mo   42  --   7.77537055E+01  3.75600898E+01 -4.86048225E-01  1.13097250E+01
  33   33   33     Mo   42  --   7.59321110E+01  3.75798358E+01  2.26887381E-01  1.13334969E+01
  34   34   34     Mo   42  --   7.55784029E+01  3.76109165E+01  8.00279431E-02  1.13026423E+01
  35   35   35     Mo   42  --   7.69928243E+01  3.74169742E+01  6.87505178E-02  1.13231839E+01
  36   36   36     Mo   42  --   7.73826396E+01  3.82505806E+01 -5.56092753E-01  1.13035343E+01
  37   37   37     Mo   42  --   7.86636281E+01  4.90206481E+01  4.09793032E+00  1.13444574E+01
  38   38   38     Mo   42  --   7.79764369E+01  4.14950269E+01 -1.02224451E+00  1.13123042E+01
  39   39   39     Sn   50  --   6.56289235E+01  4.51852230E+01 -2.68313788E+00  1.13451606E+01
  40   40   40     Sn   50  --   6.51209819E+01  4.54720915E+01 -4.13580089E-01  1.13257068E+01
  41    --   --    ??   --  --   5.04444832E-01  1.57560574E-04  2.30306823E-02  1.57616897E-04
------------------------------------------------------------------------------------------------
  Sum                            4.48797093E+03  7.26798602E+02  3.54838832E-11  3.24000000E+02
```

critic2 took 5.0 s, reading the grids included, with 16 threads (AMD EPYC).

Then they were found with those settings in the hybrid HSE06.

```
       N       E                     dE             d eps       ncg     rms          rms(c)
DAV:   1    -0.405923167504E+03   -0.40592E+03   -0.53448E+00  2712   0.152E+01    0.431E+00
DAV:   2    -0.405948340723E+03   -0.25173E-01   -0.56410E-01  3044   0.523E+00    0.485E+00
DAV:   3    -0.405930326866E+03    0.18014E-01   -0.98273E-02  2776   0.162E+00    0.501E+00
DAV:   4    -0.405929079787E+03    0.12471E-02   -0.23962E-02  2492   0.979E-01    0.423E+00
DAV:   5    -0.405927096568E+03    0.19832E-02   -0.75569E-03  2080   0.573E-01    0.341E+00
DAV:   6    -0.405926488556E+03    0.60801E-03   -0.23789E-03  1248   0.449E-01    0.259E+00
DAV:   7    -0.405926235052E+03    0.25350E-03   -0.11615E-03  1132   0.509E-01    0.195E+00
DAV:   8    -0.405926145656E+03    0.89397E-04   -0.10984E-03  1088   0.421E-01    0.147E+00
DAV:   9    -0.405926140866E+03    0.47893E-05   -0.82977E-04  1020   0.504E-01    0.111E+00
DAV:  10    -0.405926186302E+03   -0.45436E-04   -0.87046E-04  1004   0.377E-01    0.845E-01
DAV:  11    -0.405926236936E+03   -0.50634E-04   -0.67146E-04   972   0.470E-01    0.643E-01
DAV:  12    -0.405926295977E+03   -0.59041E-04   -0.66683E-04   972   0.317E-01    0.495E-01
DAV:  13    -0.405926342135E+03   -0.46157E-04   -0.51073E-04   960   0.422E-01    0.381E-01
DAV:  14    -0.405926389893E+03   -0.47758E-04   -0.50756E-04   960   0.264E-01
   1 F= -.40592639E+03 E0= -.40592639E+03  d E =-.559094E-11
```

```
* Integrated atomic properties
# Integrable properties 1 to 4
# Id   cp   ncp   Name  Z   mult     Volume            Pop             Lap          electrons
  1    1    1      O    8   --   1.34999957E+02  9.15669554E+00 -2.55747405E-01  7.12423308E+00
  2    2    2      O    8   --   1.39778274E+02  8.99797139E+00 -6.32968900E-01  6.97407905E+00
  3    3    3      O    8   --   1.00944340E+02  9.12674693E+00 -4.72916326E-01  7.17995598E+00
  4    4    4      O    8   --   1.21804846E+02  9.08736494E+00 -1.93492301E+00  7.03056574E+00
  5    5    5      O    8   --   1.38055113E+02  8.89459716E+00  1.38326259E+00  6.95978195E+00
  6    6    6      O    8   --   1.03280730E+02  8.91200942E+00  3.19445170E-02  7.00385314E+00
  7    7    7      O    8   --   1.26473615E+02  8.98176414E+00  3.47854818E-01  7.00069802E+00
  8    8    8      O    8   --   1.17081928E+02  9.06527116E+00 -1.42260516E-02  7.08127992E+00
  9    9    9      O    8   --   1.23178509E+02  9.11345007E+00 -4.26979017E-02  7.06410208E+00
  10   10   10     O    8   --   1.18886029E+02  9.17267380E+00 -5.17127414E-01  7.15597124E+00
  11   11   11     O    8   --   1.06600560E+02  9.12598598E+00  2.02856467E+00  7.12572400E+00
  12   12   12     O    8   --   1.11422783E+02  9.12064967E+00  6.21734699E-01  7.18150822E+00
  13   13   13     O    8   --   1.29009069E+02  9.04583155E+00 -1.46915041E+00  7.04068382E+00
  14   14   14     O    8   --   1.11652575E+02  9.10251752E+00  1.27398448E+00  7.13056304E+00
  15   15   15     O    8   --   1.45313801E+02  8.97599605E+00  9.05919069E-03  7.00443945E+00
  16   16   16     O    8   --   1.20822212E+02  9.12314136E+00 -1.73454315E-02  7.11634385E+00
  17   17   17     O    8   --   1.28544176E+02  8.91362884E+00  3.12103721E-01  6.97051925E+00
  18   18   18     O    8   --   1.47314968E+02  8.90906932E+00  6.39544020E-02  6.94705292E+00
  19   19   19     O    8   --   1.25164872E+02  8.93727656E+00  2.17895856E-01  6.99121180E+00
  20   20   20     O    8   --   9.43982753E+01  9.24031731E+00 -7.97415605E-01  7.18535132E+00
  21   21   21     O    8   --   1.11114410E+02  8.90299457E+00  6.29020657E-03  6.96963984E+00
  22   22   22     O    8   --   1.12731994E+02  9.22360581E+00  7.63523127E-01  7.17171816E+00
  23   23   23     O    8   --   1.21784046E+02  9.20931055E+00  1.11297444E-01  7.14096027E+00
  24   24   24     O    8   --   1.41125542E+02  8.91083544E+00  3.28412629E-01  6.98166493E+00
  25   25   25     O    8   --   1.34181481E+02  9.11959781E+00  5.91423518E-01  7.12654048E+00
  26   26   26     O    8   --   1.45337072E+02  8.89354095E+00  8.49859141E-03  6.94786492E+00
  27   27   27     O    8   --   1.23649597E+02  9.08223999E+00 -8.15333100E-01  7.15538160E+00
  28   28   28     O    8   --   1.18524722E+02  8.99474877E+00 -4.13951454E-01  6.94160113E+00
  29   29   29     Sr   38  --   1.20039183E+02  3.45782990E+01 -8.56382541E-02  8.29394986E+00
  30   30   30     Sr   38  --   1.20012533E+02  3.49181414E+01  9.62579279E-02  8.28698598E+00
  31   31   31     Sr   38  --   1.30101705E+02  3.48182728E+01 -9.08744858E-02  8.26052128E+00
  32   32   32     Mo   42  --   7.68091270E+01  3.74987862E+01 -4.94656937E-01  1.12487105E+01
  33   33   33     Mo   42  --   7.50663929E+01  3.75188568E+01  2.23309782E-01  1.12722576E+01
  34   34   34     Mo   42  --   7.46936280E+01  3.75493770E+01  9.32836362E-02  1.12411035E+01
  35   35   35     Mo   42  --   7.60879278E+01  3.73559585E+01  7.28626049E-02  1.12623245E+01
  36   36   36     Mo   42  --   7.64610855E+01  3.81894979E+01 -5.44616815E-01  1.12424948E+01
  37   37   37     Mo   42  --   7.77411212E+01  4.89597860E+01  3.99840769E+00  1.12835384E+01
  38   38   38     Mo   42  --   7.70389064E+01  4.14332686E+01 -1.01958825E+00  1.12510238E+01
  39   39   39     Sn   50  --   6.53526880E+01  4.51758886E+01 -2.63007272E+00  1.13363844E+01
  40   40   40     Sn   50  --   6.48484140E+01  4.54630637E+01 -3.62218596E-01  1.13172650E+01
  41    --   --    ??   --  --   5.42718975E-01  1.49409139E-04  2.75429421E-02  1.51242888E-04
------------------------------------------------------------------------------------------------
  Sum                            4.48797093E+03  7.26799178E+02 -1.65781659E-11  3.24000000E+02
```

The error bar is the root of the sum of the squares of the two changes in each element's mean. It covers the settings and the choice between these two functionals, and not the choice of how to divide space.

| Element | First run (e) | Lighter settings (e) | HSE06 (e) | ± |
| --- | --- | --- | --- | --- |
| Sr | +1.713 | +1.713 | +1.720 | 0.007 |
| Sn | +2.666 | +2.665 | +2.673 | 0.009 |
| Mo | +2.693 | +2.682 | +2.743 | 0.062 |
| O | -1.047 | -1.044 | -1.061 | 0.017 |

Hirshfeld's rule divides space otherwise. It shares the density at each point among the atoms in proportion to their free, neutral densities, and usually gives smaller charges. Here it was applied to the smooth valence density of the first run.

```
* Integrated atomic properties
# Integrable properties 1 to 4
# Id   cp   ncp   Name  Z   mult     Volume            Pop             Lap          electrons
  1    1    1      O    8   --   7.47091676E+01  8.35517036E+00 -2.09165343E+00  6.33282876E+00
  2    2    2      O    8   --   7.98371256E+01  8.29098777E+00 -1.81880483E+00  6.31322909E+00
  3    3    3      O    8   --   6.03644513E+01  8.32676168E+00 -2.30407790E+00  6.32768875E+00
  4    4    4      O    8   --   7.21382840E+01  8.34028827E+00 -1.92042831E+00  6.33352855E+00
  5    5    5      O    8   --   7.95731225E+01  8.27682074E+00 -1.79205798E+00  6.30832961E+00
  6    6    6      O    8   --   6.74121511E+01  8.26851544E+00 -1.94736219E+00  6.30251750E+00
  7    7    7      O    8   --   7.48236821E+01  8.36920017E+00 -1.89914171E+00  6.31129168E+00
  8    8    8      O    8   --   6.82555599E+01  8.32329620E+00 -2.08677872E+00  6.33148944E+00
  9    9    9      O    8   --   7.04409397E+01  8.44844948E+00 -2.05315358E+00  6.32697365E+00
  10   10   10     O    8   --   6.70147472E+01  8.29969562E+00 -2.18634729E+00  6.33628065E+00
  11   11   11     O    8   --   6.37840349E+01  8.27230687E+00 -2.14527627E+00  6.31677815E+00
  12   12   12     O    8   --   6.41182513E+01  8.32036209E+00 -2.29102137E+00  6.33177822E+00
  13   13   13     O    8   --   7.27772540E+01  8.31395691E+00 -1.94109937E+00  6.33653653E+00
  14   14   14     O    8   --   6.64523790E+01  8.27000702E+00 -2.16628939E+00  6.31411575E+00
  15   15   15     O    8   --   7.88274522E+01  8.29406733E+00 -1.88222044E+00  6.32362873E+00
  16   16   16     O    8   --   7.02105937E+01  8.32397908E+00 -2.09570631E+00  6.32360905E+00
  17   17   17     O    8   --   7.60850951E+01  8.32352619E+00 -1.83682822E+00  6.30902665E+00
  18   18   18     O    8   --   8.58058713E+01  8.29963888E+00 -1.75104043E+00  6.30801538E+00
  19   19   19     O    8   --   7.28789616E+01  8.30433868E+00 -1.89614717E+00  6.31117892E+00
  20   20   20     O    8   --   5.84801399E+01  8.31002180E+00 -2.31520548E+00  6.33138251E+00
  21   21   21     O    8   --   6.92854905E+01  8.29443781E+00 -1.88931854E+00  6.29703727E+00
  22   22   22     O    8   --   6.37814616E+01  8.29927243E+00 -2.29106635E+00  6.32358047E+00
  23   23   23     O    8   --   6.66536261E+01  8.29888602E+00 -2.18746294E+00  6.32023271E+00
  24   24   24     O    8   --   8.11064539E+01  8.37024444E+00 -1.82992727E+00  6.31831634E+00
  25   25   25     O    8   --   7.30777927E+01  8.51425796E+00 -2.13650499E+00  6.32473533E+00
  26   26   26     O    8   --   8.17430104E+01  8.35987637E+00 -1.76075978E+00  6.30906581E+00
  27   27   27     O    8   --   6.76762797E+01  8.30854724E+00 -2.19000409E+00  6.33002850E+00
  28   28   28     O    8   --   7.37652797E+01  8.31185639E+00 -1.80191421E+00  6.29485735E+00
  29   29   29     Sr   38  --   2.58207509E+02  3.72682124E+01  4.44430897E+00  9.57904010E+00
  30   30   30     Sr   38  --   2.36970864E+02  3.62847681E+01  4.51864763E+00  9.58621642E+00
  31   31   31     Sr   38  --   3.20582682E+02  3.63773912E+01  4.48131036E+00  9.51737600E+00
  32   32   32     Mo   42  --   2.05520681E+02  3.94494787E+01  4.72869713E+00  1.31029575E+01
  33   33   33     Mo   42  --   1.74496828E+02  3.94780473E+01  4.58982718E+00  1.31196598E+01
  34   34   34     Mo   42  --   1.80620870E+02  3.98208867E+01  4.72339233E+00  1.30928033E+01
  35   35   35     Mo   42  --   1.92028984E+02  4.10260733E+01  4.67121855E+00  1.31053255E+01
  36   36   36     Mo   42  --   2.03564760E+02  4.29932479E+01  4.72080813E+00  1.30958070E+01
  37   37   37     Mo   42  --   1.83935963E+02  4.03332788E+01  4.52845651E+00  1.31153492E+01
  38   38   38     Mo   42  --   1.98513807E+02  3.97493368E+01  4.61323283E+00  1.30896299E+01
  39   39   39     Sn   50  --   1.62374770E+02  4.76319743E+01  5.21096404E+00  1.33300218E+01
  40   40   40     Sn   50  --   1.70074548E+02  4.76951066E+01  5.27673489E+00  1.33177518E+01
------------------------------------------------------------------------------------------------
  Sum                            4.48797093E+03  7.21196571E+02 -8.00115529E-11  3.24000000E+02
```

critic2 took 16.9 s, reading the grids included, with 16 threads (Intel(R) Xeon(R) Processor @ 2.80GHz).

| Element | Valence | Mean N | Hirshfeld charge (e) | Bader charge (e) |
| --- | --- | --- | --- | --- |
| Sr | 10 | 9.561 | +0.439 | +1.713 |
| Sn | 14 | 13.324 | +0.676 | +2.666 |
| Mo | 14 | 13.103 | +0.897 | +2.693 |
| O | 6 | 6.320 | -0.320 | -1.047 |

The nominal charges are oxidation states that were assumed with the composition, and not calculated, so they need not be this structure's. Against them the mean Bader charges are Sr +1.71 for +2 (86%), Sn +2.67 for +4 (67%), Mo +2.69 for +6 (45%) and O -1.05 for -2 (52%).

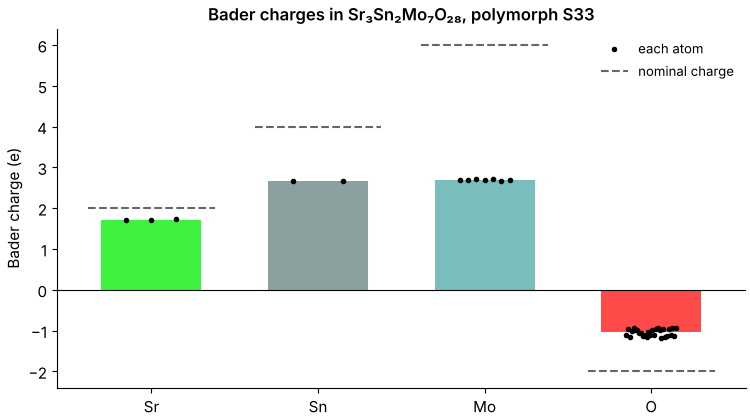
The Bader charge of each atom (dots) and each element's mean (bars), with the assumed nominal charges (dashed).

Neighbours are pairs with no third atom in the sphere that they span, and within 1.2 times either atom's nearest distance, with each distance scaled by the two covalent radii. A contact with under a fifth of the density of the densest one between the same elements is left out, as is one whose line dips twice. Along each pair's straight line the density of all electrons was interpolated, and its least value found. That lies close to the bond critical point of an unbent bond. It is low where closed shells touch, and higher where electrons are shared. Its place divides the distance into two radii.

| Pair | Distance (Å) | In the cell | Least density (e/Å³) | First radius (Å) | Second radius (Å) |
| --- | --- | --- | --- | --- | --- |
| Mo1–O26 | 1.721 | 1 | 1.724 | 0.91 | 0.81 |
| Mo3–O21 | 1.721 | 1 | 1.727 | 0.91 | 0.81 |
| Mo4–O28 | 1.721 | 1 | 1.727 | 0.91 | 0.81 |
| Mo5–O17 | 1.721 | 1 | 1.718 | 0.91 | 0.81 |
| Mo7–O5 | 1.721 | 1 | 1.725 | 0.91 | 0.81 |
| Mo4–O18 | 1.722 | 1 | 1.729 | 0.91 | 0.81 |
| Mo3–O19 | 1.725 | 1 | 1.700 | 0.91 | 0.81 |
| Mo7–O2 | 1.727 | 1 | 1.701 | 0.92 | 0.81 |
| Mo1–O24 | 1.730 | 1 | 1.683 | 0.92 | 0.81 |
| Mo5–O15 | 1.735 | 1 | 1.657 | 0.92 | 0.82 |
| Mo6–O13 | 1.741 | 1 | 1.624 | 0.92 | 0.82 |
| Mo6–O7 | 1.742 | 1 | 1.640 | 0.92 | 0.82 |
| Mo2–O4 | 1.743 | 1 | 1.621 | 0.92 | 0.82 |
| Mo2–O6 | 1.744 | 1 | 1.629 | 0.92 | 0.82 |
| Mo6–O9 | 1.761 | 1 | 1.551 | 0.93 | 0.83 |
| Mo2–O8 | 1.764 | 1 | 1.533 | 0.93 | 0.83 |
| Mo7–O23 | 1.795 | 1 | 1.359 | 0.95 | 0.84 |
| Mo5–O16 | 1.800 | 1 | 1.356 | 0.95 | 0.85 |
| Mo3–O11 | 1.802 | 1 | 1.361 | 0.96 | 0.85 |
| Mo4–O27 | 1.812 | 1 | 1.301 | 0.96 | 0.85 |
| Mo3–O14 | 1.816 | 1 | 1.324 | 0.96 | 0.85 |
| Mo1–O10 | 1.819 | 1 | 1.281 | 0.96 | 0.85 |
| Mo5–O25 | 1.819 | 1 | 1.317 | 0.96 | 0.85 |
| Mo1–O1 | 1.825 | 1 | 1.295 | 0.97 | 0.86 |
| Mo2–O3 | 1.826 | 1 | 1.256 | 0.97 | 0.86 |
| Mo6–O20 | 1.831 | 1 | 1.248 | 0.97 | 0.86 |
| Mo7–O22 | 1.834 | 1 | 1.270 | 0.97 | 0.86 |
| Mo4–O12 | 1.849 | 1 | 1.219 | 0.98 | 0.87 |
| Sn2–O16 | 2.011 | 1 | 0.731 | 1.03 | 0.99 |
| Sn1–O11 | 2.012 | 1 | 0.730 | 1.03 | 0.99 |
| Sn2–O3 | 2.021 | 1 | 0.713 | 1.03 | 0.99 |
| Sn2–O23 | 2.027 | 1 | 0.696 | 1.03 | 0.99 |
| Sn1–O27 | 2.031 | 1 | 0.695 | 1.04 | 1.00 |
| Sn2–O10 | 2.032 | 1 | 0.695 | 1.04 | 1.00 |
| Sn1–O1 | 2.035 | 1 | 0.702 | 1.04 | 1.00 |
| Sn2–O25 | 2.035 | 1 | 0.700 | 1.04 | 1.00 |
| Sn1–O20 | 2.037 | 1 | 0.688 | 1.04 | 1.00 |
| Sn1–O14 | 2.041 | 1 | 0.691 | 1.04 | 1.00 |
| Sn2–O22 | 2.056 | 1 | 0.666 | 1.05 | 1.01 |
| Sn1–O12 | 2.061 | 1 | 0.661 | 1.05 | 1.01 |
| Sr1–O13 | 2.449 | 1 | 0.255 | 1.27 | 1.18 |
| Sr3–O19 | 2.471 | 1 | 0.241 | 1.28 | 1.19 |
| Sr2–O21 | 2.510 | 1 | 0.221 | 1.31 | 1.20 |
| Sr1–O8 | 2.516 | 1 | 0.218 | 1.31 | 1.21 |
| Sr3–O24 | 2.524 | 1 | 0.213 | 1.31 | 1.21 |
| Sr3–O17 | 2.538 | 1 | 0.205 | 1.32 | 1.22 |
| Sr1–O15 | 2.555 | 1 | 0.197 | 1.33 | 1.23 |
| Sr3–O5 | 2.560 | 1 | 0.194 | 1.33 | 1.23 |
| Sr2–O4 | 2.561 | 1 | 0.196 | 1.33 | 1.23 |
| Sr2–O8 | 2.564 | 1 | 0.208 | 1.33 | 1.23 |
| Sr3–O2 | 2.567 | 1 | 0.190 | 1.33 | 1.23 |
| Sr1–O9 | 2.571 | 1 | 0.206 | 1.34 | 1.23 |
| Sr1–O22 | 2.623 | 1 | 0.173 | 1.36 | 1.26 |
| Sr2–O9 | 2.626 | 1 | 0.167 | 1.37 | 1.26 |
| Sr3–O18 | 2.635 | 1 | 0.163 | 1.37 | 1.26 |
| Sr2–O12 | 2.641 | 1 | 0.170 | 1.37 | 1.27 |
| Sr2–O20 | 2.688 | 1 | 0.154 | 1.40 | 1.29 |
| Sr1–O7 | 2.723 | 1 | 0.148 | 1.42 | 1.31 |
| Sr1–O3 | 2.735 | 1 | 0.140 | 1.42 | 1.31 |
| Sr3–O26 | 2.752 | 1 | 0.122 | 1.43 | 1.32 |
| Sr2–O6 | 2.769 | 1 | 0.133 | 1.44 | 1.33 |
| Sr2–O28 | 2.909 | 1 | 0.085 | 1.51 | 1.40 |

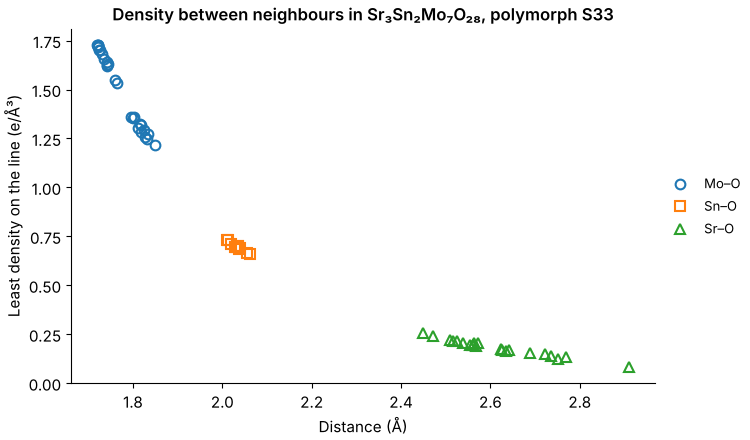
The least electron density on the straight line between each pair of neighbours, against their distance.

This is the density in e/Å³ along the densest contact of each pair of elements, against the share of the way from the first atom to the second.

| Share | Mo–O, 1.72 Å | Sn–O, 2.01 Å | Sr–O, 2.45 Å |
| --- | --- | --- | --- |
| 0.15 | 76 | 34.1 | 18.6 |
| 0.20 | 19.6 | 22.2 | 5.32 |
| 0.25 | 8.92 | 12.4 | 3.03 |
| 0.30 | 6.15 | 5.99 | 1.89 |
| 0.35 | 4.33 | 2.84 | 1.11 |
| 0.40 | 3 | 1.46 | 0.626 |
| 0.45 | 2.18 | 0.904 | 0.37 |
| 0.50 | 1.79 | 0.737 | 0.266 |
| 0.55 | 1.74 | 0.778 | 0.268 |
| 0.60 | 1.97 | 0.981 | 0.364 |
| 0.65 | 2.45 | 1.38 | 0.583 |
| 0.70 | 3.23 | 2.02 | 1.01 |
| 0.75 | 4.33 | 3.02 | 1.81 |
| 0.80 | 5.69 | 4.45 | 3.18 |
| 0.85 | 7.62 | 6.25 | 5.27 |

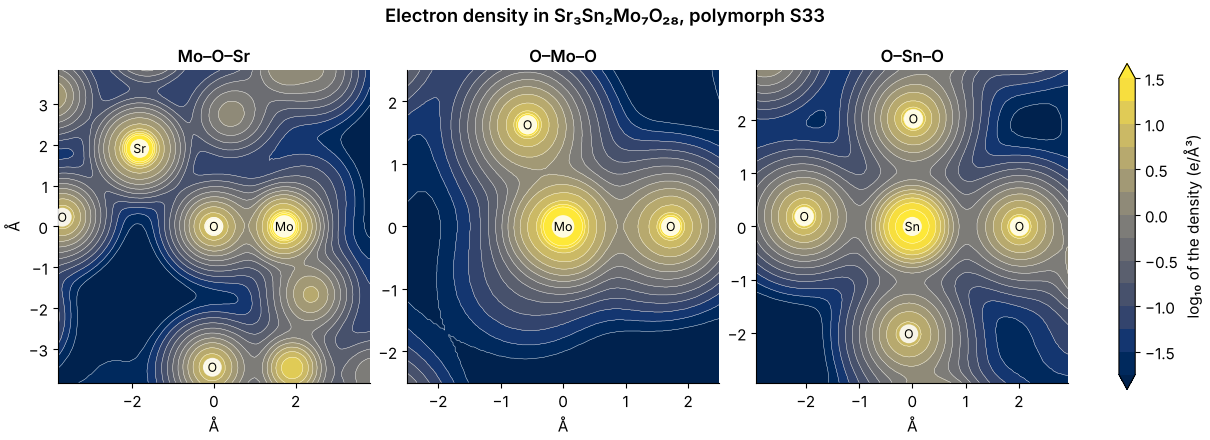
The density of all electrons in planes through Mo–O–Sr, O–Mo–O and O–Sn–O, with contours a quarter of a decade apart. Atoms within 0.35 Å of a plane are labelled.

The electron localisation function, ELF, is near 1 where electrons pair, 0.5 in a uniform gas, and near 0 between closed shells. It was found from the smooth valence orbitals on a grid of 42×42×90 points, so it is only qualitative near a nucleus, and means nothing inside the cores. These are its values along the same lines.

| Share | Mo–O | Sn–O | Sr–O |
| --- | --- | --- | --- |
| 0.25 | 0.74 | 0.04 | 0.88 |
| 0.30 | 0.74 | 0.10 | 0.88 |
| 0.35 | 0.69 | 0.18 | 0.82 |
| 0.40 | 0.57 | 0.23 | 0.58 |
| 0.45 | 0.44 | 0.24 | 0.23 |
| 0.50 | 0.38 | 0.27 | 0.08 |
| 0.55 | 0.45 | 0.41 | 0.12 |
| 0.60 | 0.60 | 0.63 | 0.35 |
| 0.65 | 0.73 | 0.78 | 0.68 |
| 0.70 | 0.78 | 0.83 | 0.84 |
| 0.75 | 0.75 | 0.82 | 0.87 |

| Pair | Mean ELF where the density is least |
| --- | --- |
| Mo–O | 0.37 |
| Sn–O | 0.28 |
| Sr–O | 0.06 |

Its maxima above 0.6 that lie over 0.45 Å from every nucleus mark bonding pairs, lone pairs, or the closed outer shell of an anion or a cation. One this close to a heavy atom can lie inside its core. In a void with almost no density the function is unreliable. Those over 0.5 Å beyond the nearest atom's covalent radius aren't listed. This is the highest beside each site.

| Nearest site | ELF | Fractional position | Distance (Å) | Next nearest | Its distance (Å) |
| --- | --- | --- | --- | --- | --- |
| Sr3 | 0.90 | 0.000 0.310 0.478 | 0.72 | O24 | 2.07 |
| Sr1 | 0.90 | 0.286 0.214 0.878 | 0.69 | O22 | 2.20 |
| Sr2 | 0.90 | 0.857 0.500 0.111 | 0.72 | O12 | 2.26 |
| O28 | 0.88 | 0.214 0.524 0.178 | 0.58 | Mo4 | 2.28 |
| O17 | 0.88 | 0.071 0.500 0.589 | 0.59 | Sr3 | 1.95 |
| O26 | 0.88 | 0.000 0.000 0.478 | 0.57 | Sr3 | 2.28 |
| O6 | 0.87 | 0.190 0.881 0.089 | 0.58 | Mo2 | 2.25 |
| O5 | 0.87 | 0.881 0.214 0.600 | 0.55 | Sr3 | 2.06 |
| O7 | 0.87 | 0.976 0.857 0.889 | 0.58 | Mo6 | 2.30 |
| O18 | 0.87 | 0.262 0.500 0.411 | 0.65 | Sr3 | 2.11 |
| O24 | 0.87 | 0.881 0.500 0.456 | 0.62 | Sr3 | 1.98 |
| Mo4 | 0.87 | 0.500 0.452 0.233 | 0.55 | O28 | 1.63 |
| O2 | 0.87 | 0.381 0.262 0.533 | 0.58 | Sr3 | 2.09 |
| O15 | 0.87 | 0.119 0.381 0.822 | 0.59 | Sr1 | 1.97 |
| O21 | 0.87 | 0.048 0.286 0.133 | 0.58 | Sr2 | 1.94 |
| O4 | 0.87 | 0.690 0.619 0.044 | 0.60 | Sr2 | 1.96 |
| Mo3 | 0.87 | 0.119 0.000 0.211 | 0.59 | O21 | 1.67 |
| Mo6 | 0.87 | 0.738 0.976 0.000 | 0.53 | O13 | 1.62 |
| O19 | 0.87 | 0.095 0.262 0.367 | 0.63 | Sr3 | 1.90 |
| O14 | 0.87 | 0.929 0.833 0.311 | 0.62 | Mo3 | 2.23 |
| Mo5 | 0.87 | 0.024 0.714 0.700 | 0.56 | O17 | 1.61 |
| O13 | 0.87 | 0.452 0.095 0.956 | 0.58 | Sr1 | 1.88 |
| O25 | 0.87 | 0.190 0.905 0.689 | 0.60 | Mo5 | 2.17 |
| Mo1 | 0.87 | 0.667 0.786 0.489 | 0.57 | O10 | 1.63 |
| Mo2 | 0.87 | 0.429 0.619 0.967 | 0.53 | O8 | 1.64 |
| O11 | 0.87 | 0.381 0.881 0.189 | 0.56 | Mo3 | 2.07 |
| O9 | 0.87 | 0.857 0.357 0.000 | 0.61 | Sr2 | 2.16 |
| Mo7 | 0.87 | 0.571 0.333 0.633 | 0.51 | O2 | 1.64 |
| O16 | 0.87 | 0.762 0.786 0.800 | 0.61 | Mo5 | 2.10 |
| O1 | 0.87 | 0.500 0.976 0.400 | 0.62 | Mo1 | 2.24 |
| O22 | 0.86 | 0.452 0.119 0.789 | 0.60 | Sr1 | 2.14 |
| O12 | 0.86 | 0.738 0.571 0.256 | 0.61 | Mo4 | 2.10 |
| O8 | 0.86 | 0.238 0.381 0.989 | 0.58 | Sr1 | 2.04 |
| O20 | 0.86 | 0.833 0.857 0.111 | 0.61 | Mo6 | 2.07 |
| O3 | 0.86 | 0.333 0.857 0.878 | 0.62 | Mo2 | 2.02 |
| O27 | 0.86 | 0.619 0.238 0.211 | 0.61 | Mo4 | 1.92 |
| O10 | 0.86 | 0.524 0.929 0.589 | 0.60 | Mo1 | 2.06 |
| O23 | 0.85 | 0.571 0.476 0.733 | 0.62 | Mo7 | 1.84 |

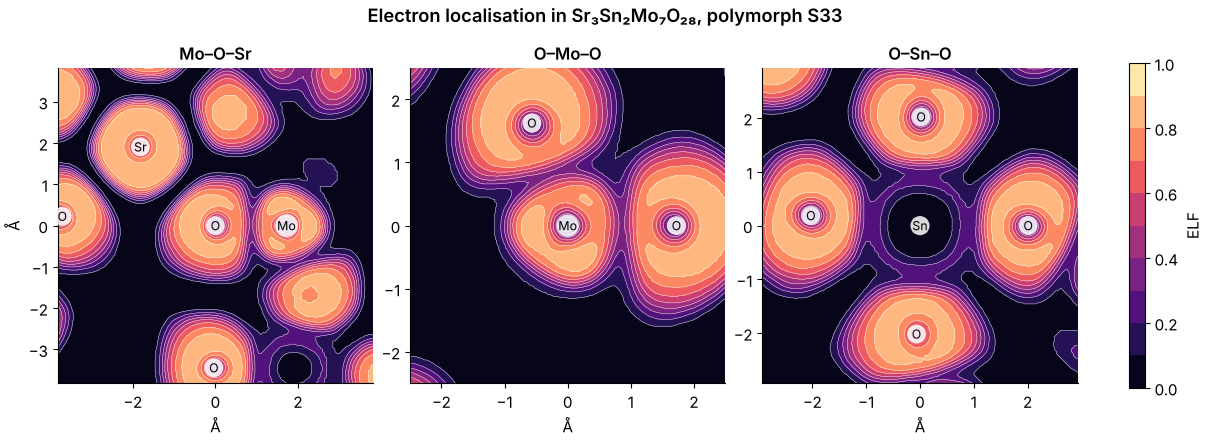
The electron localisation function of the valence electrons in planes through Mo–O–Sr, O–Mo–O and O–Sn–O. Atoms within 0.35 Å of a plane are labelled, and values inside their cores mean nothing. Any specks or ragged edges where the density is low are numerical noise.

VASP averages an electron's electrostatic energy in the smooth density over a small sphere round each nucleus. Between atoms of one element, a lower energy tends to bind the core electrons more tightly. It isn't a core level, which also feels exchange and correlation, and the true shape of the atom's own shells inside its sphere. So calculated core levels can split by more or less. These are VASP's values in eV, with the atoms in order of atomic number.

```
 average (electrostatic) potential at core
       1-121.7229       2-121.7870       3-121.7554       4-121.2073       5-121.8427
       6-121.3930       7-121.4066       8-121.4077       9-121.3946      10-121.9222
      11-121.9132      12-121.8103      13-121.2984      14-121.8857      15-121.5963
      16-121.9105      17-121.7254      18-121.5468      19-121.7556      20-121.6582
      21-121.6352      22-122.1109      23-122.2370      24-121.5627      25-121.7941
      26-121.5132      27-121.9144      28-121.5078      29 -61.7780      30 -61.8758
      31 -61.7250      32-112.3585      33-112.1166      34-112.4230      35-112.3460
      36-112.4414      37-112.0854      38-112.6321      39 -83.6847      40 -83.8017
```

| Site | Energy at the core (eV) | Below the element's mean (eV) | Madelung potential of the Bader charges (V) | Of the nominal charges (V) |
| --- | --- | --- | --- | --- |
| Sr1 | -61.778 | -0.01 | -15.57 | -22.33 |
| Sr2 | -61.876 | +0.08 | -15.58 | -22.40 |
| Sr3 | -61.725 | -0.07 | -16.27 | -25.99 |
| Sn1 | -83.685 | -0.06 | -26.44 | -40.89 |
| Sn2 | -83.802 | +0.06 | -26.68 | -41.18 |
| Mo1 | -112.359 | +0.02 | -27.88 | -59.05 |
| Mo2 | -112.117 | -0.23 | -28.15 | -58.90 |
| Mo3 | -112.423 | +0.08 | -28.11 | -59.07 |
| Mo4 | -112.346 | 0.00 | -27.79 | -58.64 |
| Mo5 | -112.441 | +0.10 | -27.90 | -58.43 |
| Mo6 | -112.085 | -0.26 | -27.92 | -58.56 |
| Mo7 | -112.632 | +0.29 | -27.43 | -57.97 |
| O1 | -121.723 | +0.04 | +15.00 | +28.37 |
| O2 | -121.787 | +0.10 | +12.40 | +25.24 |
| O3 | -121.755 | +0.07 | +15.78 | +28.87 |
| O4 | -121.207 | -0.48 | +12.40 | +26.96 |
| O5 | -121.843 | +0.16 | +12.44 | +25.81 |
| O6 | -121.393 | -0.29 | +12.13 | +26.08 |
| O7 | -121.407 | -0.28 | +12.15 | +26.32 |
| O8 | -121.408 | -0.28 | +13.12 | +24.67 |
| O9 | -121.395 | -0.29 | +12.85 | +24.72 |
| O10 | -121.922 | +0.24 | +16.09 | +30.43 |
| O11 | -121.913 | +0.23 | +15.41 | +30.28 |
| O12 | -121.810 | +0.12 | +15.62 | +28.15 |
| O13 | -121.298 | -0.39 | +12.68 | +27.11 |
| O14 | -121.886 | +0.20 | +15.12 | +28.66 |
| O15 | -121.596 | -0.09 | +12.58 | +26.15 |
| O16 | -121.910 | +0.22 | +15.25 | +29.92 |
| O17 | -121.725 | +0.04 | +12.57 | +25.73 |
| O18 | -121.547 | -0.14 | +11.39 | +23.84 |
| O19 | -121.756 | +0.07 | +12.77 | +25.46 |
| O20 | -121.658 | -0.03 | +15.84 | +29.09 |
| O21 | -121.635 | -0.05 | +11.99 | +25.03 |
| O22 | -122.111 | +0.42 | +15.93 | +28.64 |
| O23 | -122.237 | +0.55 | +16.33 | +31.49 |
| O24 | -121.563 | -0.12 | +12.12 | +24.41 |
| O25 | -121.794 | +0.11 | +14.85 | +27.93 |
| O26 | -121.513 | -0.17 | +11.61 | +24.40 |
| O27 | -121.914 | +0.23 | +15.89 | +30.41 |
| O28 | -121.508 | -0.18 | +11.50 | +26.07 |

The Madelung potentials are Ewald sums over point charges at the other nuclei. A higher one binds electrons more tightly, but it leaves out the atom's own charge and the shapes of its neighbours, so it need not follow small shifts. Their energy, E = ½ Σ qV, is -14.43 eV per atom with the Bader charges and -55.67 with the nominal ones.

## Thermal expansion and heat capacity of polymorph S33

The phonons here are calculated in the learned interatomic potential that was used for the structure search.

A harmonic crystal doesn't expand. A real one does because its frequencies change with strain, so that straining it can lower the phonons' free energy at the cost of some elastic energy. Two routes are taken. The first expands to first order about the static structure, which gives every direction. The second finds the least of the free energy over several volumes, which also gives the bulk modulus against temperature, but it keeps the static shape of the cell at each volume. Neither includes the change of frequency that the phonons' own amplitudes bring.

### Polymorph S33

The structure (P1, 40 atoms) was taken from DFT and relaxed again in the learned potential, since phonons need a structure at rest in the forces that are used. Its volume went from 16.626 to 16.692 Å³ per atom, a change of 0.4%, and the furthest that an atom moved within the cell was 0.097 Å. The conventional cell is then a = 6.839, b = 6.861 and c = 14.540 Å, with α = 86.7°, β = 81.4° and γ = 82.1°.

The force constants come from moving each of the 40 atoms of the primitive cell by ±0.02 Å along three axes, in a supercell of 2440 atoms whose shortest repeat is 36.9 Å. On a mesh of 10×10×4 wave vectors, which avoids Γ, the frequencies reach 30.29 THz and average 11.29 THz. As interpolated, the lowest is imaginary, at 0.29i THz, and the 0.01% of the modes that are imaginary or under 0.1 THz are left out of every sum.

The softest interpolated modes were calculated again in supercells that hold their wave vectors, which are given in the conventional cell's reciprocal axes.

| q | Atoms in the supercell | Lowest mode as interpolated (THz) | Calculated directly (THz) |
| --- | --- | --- | --- |
| (−1/28, −1/28, −5/14) | 1120 | 0.36i | 0.47 |
| (0, 0, 1/2) | 80 | 0.25i | 0.57 |
| (0, 0, 1/3) | 120 | 0.34i | 0.42 |

The mesh's modes are spread as follows, per atom of the crystal. Each mode is divided among the elements by their shares of its kinetic energy.

| Frequency (THz) | All | O | Sr | Mo | Sn |
| --- | --- | --- | --- | --- | --- |
| 0.00 to 1.01 | 0.0487 | 0.0202 | 0.0072 | 0.0178 | 0.0035 |
| 1.01 to 2.02 | 0.1999 | 0.0841 | 0.0298 | 0.0726 | 0.0134 |
| 2.02 to 3.03 | 0.2576 | 0.1148 | 0.0475 | 0.0810 | 0.0143 |
| 3.03 to 4.04 | 0.2397 | 0.1187 | 0.0492 | 0.0582 | 0.0136 |
| 4.04 to 5.05 | 0.2191 | 0.1149 | 0.0486 | 0.0423 | 0.0133 |
| 5.05 to 6.06 | 0.2196 | 0.1377 | 0.0324 | 0.0286 | 0.0209 |
| 6.06 to 7.07 | 0.1150 | 0.0715 | 0.0068 | 0.0121 | 0.0246 |
| 7.07 to 8.08 | 0.0706 | 0.0526 | 0.0006 | 0.0141 | 0.0033 |
| 8.08 to 9.09 | 0.1981 | 0.1638 | 0.0007 | 0.0264 | 0.0072 |
| 9.09 to 10.10 | 0.2359 | 0.2002 | 0.0007 | 0.0253 | 0.0097 |
| 10.10 to 11.11 | 0.2204 | 0.1909 | 0.0006 | 0.0230 | 0.0058 |
| 11.11 to 12.12 | 0.1301 | 0.1073 | 0.0003 | 0.0169 | 0.0056 |
| 12.12 to 13.13 | 0.0199 | 0.0162 | 0.0000 | 0.0024 | 0.0013 |
| 13.13 to 14.14 | 0.0945 | 0.0773 | 0.0001 | 0.0074 | 0.0097 |
| 14.14 to 15.15 | 0.0305 | 0.0261 | 0.0000 | 0.0017 | 0.0027 |
| 21.20 to 22.21 | 0.0316 | 0.0261 | 0.0000 | 0.0055 | 0.0000 |
| 22.21 to 23.22 | 0.0445 | 0.0369 | 0.0000 | 0.0076 | 0.0000 |
| 23.22 to 24.23 | 0.0470 | 0.0393 | 0.0000 | 0.0076 | 0.0001 |
| 24.23 to 25.24 | 0.0458 | 0.0385 | 0.0000 | 0.0071 | 0.0001 |
| 25.24 to 26.25 | 0.1184 | 0.0989 | 0.0000 | 0.0192 | 0.0002 |
| 26.25 to 27.26 | 0.0715 | 0.0577 | 0.0000 | 0.0137 | 0.0000 |
| 27.26 to 28.27 | 0.0923 | 0.0759 | 0.0000 | 0.0163 | 0.0000 |
| 28.27 to 29.28 | 0.1631 | 0.1523 | 0.0000 | 0.0105 | 0.0003 |
| 29.28 to 30.29 | 0.0859 | 0.0778 | 0.0000 | 0.0078 | 0.0002 |

#### Heat capacity and entropy

With x = hν/kT, a mode adds k·x²eˣ/(eˣ − 1)² to the heat capacity, k[x/(eˣ − 1) − ln(1 − e⁻ˣ)] to the entropy, and hν/2 + kT ln(1 − e⁻ˣ) to the free energy. These are averaged over the mesh, and given per atom. The mean square frequency is 212.14 THz², which corresponds to a Debye temperature of (h/k)·√(5⟨ν²⟩/3) = 902 K.

| T (K) | Free energy (meV) | Energy (meV) | Entropy (k) | Cv (k) | Cv (J/(g K)) |
| --- | --- | --- | --- | --- | --- |
| 0 | 70.03 | 70.03 | 0.0000 | 0.0000 | 0.0000 |
| 30 | 69.92 | 70.29 | 0.1410 | 0.2831 | 0.0581 |
| 40 | 69.76 | 70.60 | 0.2431 | 0.4337 | 0.0891 |
| 50 | 69.50 | 71.03 | 0.3556 | 0.5785 | 0.1188 |
| 75 | 68.42 | 72.64 | 0.6534 | 0.9037 | 0.1855 |
| 100 | 66.69 | 74.89 | 0.9524 | 1.1798 | 0.2422 |
| 125 | 64.32 | 77.69 | 1.2409 | 1.4070 | 0.2889 |
| 150 | 61.35 | 80.92 | 1.5143 | 1.5911 | 0.3267 |
| 200 | 53.73 | 88.41 | 2.0125 | 1.8699 | 0.3839 |
| 250 | 44.09 | 96.94 | 2.4530 | 2.0769 | 0.4264 |
| 300 | 32.66 | 106.25 | 2.8466 | 2.2391 | 0.4597 |
| 350 | 19.62 | 116.18 | 3.2018 | 2.3679 | 0.4862 |
| 400 | 5.11 | 126.62 | 3.5249 | 2.4707 | 0.5073 |
| 450 | −10.72 | 137.44 | 3.8208 | 2.5529 | 0.5241 |
| 500 | −27.78 | 148.59 | 4.0934 | 2.6190 | 0.5377 |
| 600 | −65.20 | 171.61 | 4.5800 | 2.7161 | 0.5576 |
| 700 | −106.53 | 195.31 | 5.0040 | 2.7818 | 0.5711 |
| 800 | −151.30 | 219.49 | 5.3786 | 2.8277 | 0.5806 |
| 900 | −199.12 | 244.01 | 5.7137 | 2.8609 | 0.5874 |
| 1000 | −249.68 | 268.78 | 6.0165 | 2.8855 | 0.5924 |

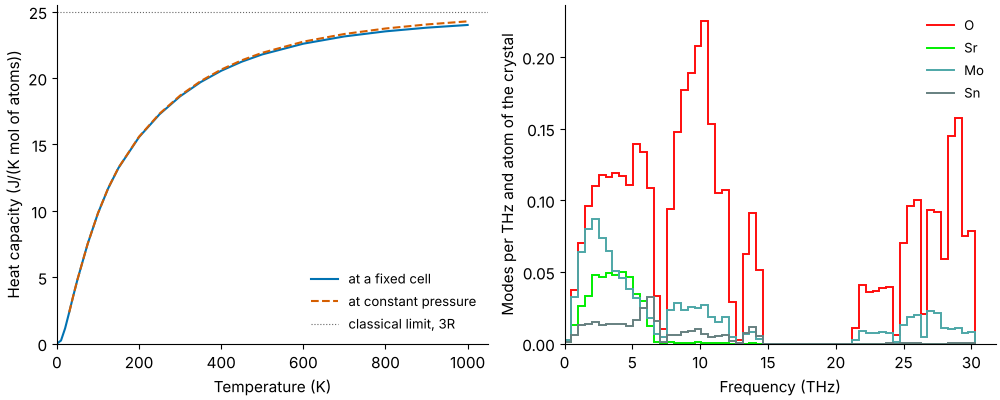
The lattice's heat capacity in S33 (left), and the density of the phonons from which it comes, divided among the elements by their shares of each mode's kinetic energy (right).

#### Stiffness

The cell was strained by ±0.6% in each of the six Voigt directions, with shears as engineering strains, and its atoms were relaxed each time. x, y and z are the Cartesian axes in which the conventional cell's unit vectors are a = (1.000, 0.000, 0.000), b = (0.138, 0.990, 0.000), c = (0.149, 0.038, 0.988). Stresses are in GPa, and positive in tension.

| Strain | xx | yy | zz | yz | xz | xy | Energy (meV/atom) | Largest shift (Å) |
| --- | --- | --- | --- | --- | --- | --- | --- | --- |
| +xx | 0.501 | 0.153 | 0.199 | −0.039 | −0.016 | 0.002 | 0.156 | 0.046 |
| −xx | −0.497 | −0.158 | −0.203 | 0.039 | 0.015 | −0.004 | 0.156 | 0.046 |
| +yy | 0.154 | 0.475 | 0.122 | −0.005 | −0.015 | 0.035 | 0.150 | 0.033 |
| −yy | −0.160 | −0.468 | −0.126 | 0.005 | 0.012 | −0.035 | 0.149 | 0.036 |
| +zz | 0.197 | 0.120 | 0.418 | −0.033 | −0.013 | 0.004 | 0.131 | 0.028 |
| −zz | −0.208 | −0.129 | −0.416 | 0.034 | 0.010 | −0.007 | 0.130 | 0.030 |
| +yz | −0.040 | −0.006 | −0.034 | 0.094 | 0.020 | −0.007 | 0.031 | 0.015 |
| −yz | 0.037 | 0.005 | 0.033 | −0.095 | −0.021 | 0.007 | 0.032 | 0.014 |
| +xz | −0.015 | −0.015 | −0.014 | 0.020 | 0.116 | −0.001 | 0.038 | 0.016 |
| −xz | 0.014 | 0.013 | 0.011 | −0.021 | −0.115 | 0.000 | 0.038 | 0.017 |
| +xy | 0.003 | 0.033 | 0.004 | −0.008 | −0.001 | 0.108 | 0.036 | 0.020 |
| −xy | −0.004 | −0.035 | −0.007 | 0.007 | 0.001 | −0.109 | 0.036 | 0.020 |

Each column of the stiffness is the difference between two such stresses over 0.012. So C₁₁ = (0.501 − (−0.497))/0.012 = 83.2 GPa. Making the matrix symmetric and giving it the relaxed structure's symmetry changes no entry by more than 0.2 GPa.

| C (GPa) | xx | yy | zz | yz | xz | xy |
| --- | --- | --- | --- | --- | --- | --- |
| xx | 83.2 | 26.1 | 33.6 | −6.5 | −2.5 | 0.5 |
| yy | 26.1 | 78.6 | 20.7 | −0.9 | −2.3 | 5.7 |
| zz | 33.6 | 20.7 | 69.4 | −5.6 | −2.0 | 0.9 |
| yz | −6.5 | −0.9 | −5.6 | 15.7 | 3.4 | −1.2 |
| xz | −2.5 | −2.3 | −2.0 | 3.4 | 19.3 | −0.1 |
| xy | 0.5 | 5.7 | 0.9 | −1.2 | −0.1 | 18.1 |

Its least eigenvalue is 12.8 GPa, so it resists every strain. Its inverse is the compliance S, and one over the sum of S's upper left nine entries is the static bulk modulus under even pressure, 41.5 GPa.

#### Grüneisen parameters

The force constants were calculated again in each of the twelve strained cells. A mode with eigenvector e and angular frequency ω then has γᵢ = −⟨e|∂D/∂εᵢ|e⟩/(2ω²) = −∂ln ω/∂εᵢ, where D is the dynamical matrix, and its volume parameter is the mean of γ along x, y and z. The optical modes at Γ are these. Modes within 0.005 THz share their mean. No separate long-range electric term is added to the phonons, so the splitting of longitudinal from transverse optical modes is missing at Γ and rough near it.

| Mode | THz | Mostly | γ xx | γ yy | γ zz | γ volume |
| --- | --- | --- | --- | --- | --- | --- |
| 4 | 1.01 | O 53% | −9.65 | 0.42 | 0.59 | −2.88 |
| 5 | 1.15 | Mo 37% | 0.26 | −1.39 | −0.45 | −0.53 |
| 6 | 1.34 | Mo 39% | 1.11 | 0.63 | 1.68 | 1.14 |
| 7 | 1.42 | O 37% | 1.08 | 2.22 | 2.61 | 1.97 |
| 8 | 1.61 | O 41% | 1.37 | 1.01 | −0.93 | 0.48 |
| 9 | 1.70 | O 57% | −0.48 | −0.09 | −0.87 | −0.48 |
| 10 | 1.88 | Mo 39% | 2.88 | 2.38 | 0.68 | 1.98 |
| 11 | 1.98 | O 59% | −0.30 | −0.03 | −0.26 | −0.19 |
| 12 | 2.20 | O 43% | 0.32 | 0.04 | −0.87 | −0.17 |
| 13 | 2.22 | O 38% | 2.27 | 0.32 | 1.13 | 1.24 |
| 14 | 2.27 | O 55% | 3.66 | 1.11 | −0.22 | 1.52 |
| 15 | 2.35 | O 36% | 1.40 | 0.87 | 1.21 | 1.16 |
| 16 | 2.43 | O 39% | 3.15 | 0.01 | 1.14 | 1.43 |
| 17 | 2.58 | O 37% | 1.12 | 0.44 | −0.58 | 0.33 |
| 18 | 2.70 | O 39% | 2.10 | 1.35 | 0.07 | 1.17 |
| 19 | 2.72 | Mo 43% | 1.35 | 1.00 | 0.24 | 0.86 |
| 20 | 2.84 | O 49% | 1.58 | 0.62 | 0.76 | 0.99 |
| 21 | 2.95 | O 62% | 1.84 | 0.99 | 1.15 | 1.33 |
| 22 | 3.11 | O 48% | 0.52 | −0.16 | −0.06 | 0.10 |
| 23 | 3.17 | O 48% | 0.67 | 0.66 | −0.06 | 0.42 |
| 24 | 3.34 | O 39% | 2.16 | 1.42 | 1.91 | 1.83 |
| 25 | 3.38 | O 54% | 1.74 | 0.12 | 0.37 | 0.74 |
| 26 | 3.52 | O 38% | 1.15 | 0.91 | 0.94 | 1.00 |
| 27 | 3.61 | O 60% | 2.07 | 1.24 | 0.36 | 1.22 |
| 28 | 3.66 | O 44% | 0.67 | 0.20 | 0.30 | 0.39 |
| 29 | 3.76 | O 52% | 1.21 | 0.92 | 0.69 | 0.94 |
| 30 | 3.91 | O 49% | 1.00 | 0.44 | 0.65 | 0.70 |
| 31 | 4.06 | O 50% | 0.32 | 1.18 | 0.73 | 0.74 |
| 32 | 4.17 | O 46% | 1.79 | 1.33 | 1.24 | 1.45 |
| 33 | 4.29 | Sr 41% | 1.87 | 2.14 | 1.50 | 1.83 |
| 34 | 4.51 | O 49% | 1.54 | 0.57 | 1.94 | 1.35 |
| 35 | 4.52 | O 47% | 1.11 | 0.66 | 0.92 | 0.89 |
| 36 | 4.67 | O 73% | 1.22 | 1.30 | 0.87 | 1.13 |
| 37 | 4.76 | O 64% | 1.78 | 1.22 | 0.75 | 1.25 |
| 38 | 4.93 | O 56% | 1.18 | 0.99 | 1.22 | 1.13 |
| 39 | 5.00 | O 45% | 1.29 | 0.80 | 1.16 | 1.08 |
| 40 | 5.07 | O 62% | 1.58 | 1.22 | 0.43 | 1.08 |
| 41 | 5.23 | O 66% | 0.93 | 0.84 | 0.63 | 0.80 |
| 42 | 5.28 | O 78% | 0.72 | 1.03 | 0.64 | 0.80 |
| 43 | 5.31 | O 70% | 0.80 | 0.53 | 0.92 | 0.75 |
| 44 | 5.41 | O 79% | 0.88 | 0.39 | 0.78 | 0.68 |
| 45 | 5.59 | O 66% | 0.75 | 0.75 | 1.06 | 0.86 |
| 46 | 5.72 | O 73% | 0.86 | 0.52 | 0.53 | 0.64 |
| 47 | 5.78 | O 45% | 1.20 | 1.32 | 1.74 | 1.42 |
| 48 | 5.89 | O 63% | 1.07 | 0.73 | 1.37 | 1.06 |
| 49 | 6.06 | O 64% | 1.27 | 1.59 | 1.66 | 1.51 |
| 50 | 6.22 | O 72% | 1.00 | 0.69 | 1.13 | 0.94 |
| 51 | 6.40 | O 75% | 1.22 | 0.74 | 0.72 | 0.89 |
| 52 | 6.81 | O 57% | 0.71 | 0.50 | 1.22 | 0.81 |
| 53 | 7.68 | O 88% | −0.84 | −0.64 | −0.38 | −0.62 |
| 54 | 7.81 | O 83% | −0.86 | −1.13 | 0.07 | −0.64 |
| 55 | 7.93 | O 83% | −0.27 | −1.38 | −0.06 | −0.57 |
| 56 | 8.13 | O 89% | −0.52 | −0.21 | −0.41 | −0.38 |
| 57 | 8.29 | O 88% | −0.57 | −0.50 | −0.02 | −0.36 |
| 58 | 8.35 | O 76% | −0.96 | −0.07 | −0.14 | −0.39 |
| 59 | 8.40 | O 79% | −0.78 | −0.10 | −0.05 | −0.31 |
| 60 | 8.62 | O 79% | −0.29 | −0.22 | 0.05 | −0.15 |
| 61 | 8.81 | O 91% | 0.09 | −0.09 | 0.19 | 0.07 |
| 62 | 9.04 | O 88% | −0.20 | −0.23 | 0.24 | −0.06 |
| 63 | 9.13 | O 86% | −0.08 | −0.48 | 0.35 | −0.07 |
| 64 | 9.16 | O 85% | 0.12 | −0.03 | −0.31 | −0.07 |
| 65 | 9.28 | O 76% | 0.07 | −0.08 | 0.16 | 0.05 |
| 66 | 9.37 | O 86% | 0.12 | 0.23 | −0.24 | 0.04 |
| 67 | 9.57 | O 78% | 0.17 | 0.28 | 0.37 | 0.27 |
| 68 | 9.59 | O 78% | 0.11 | 0.11 | 0.25 | 0.16 |
| 69 | 9.79 | O 77% | 0.10 | 0.35 | 0.21 | 0.22 |
| 70 | 9.86 | O 80% | 0.09 | 0.24 | −0.02 | 0.10 |
| 71 | 9.97 | O 75% | −0.20 | 0.64 | 0.15 | 0.20 |
| 72 | 10.07 | O 92% | 0.21 | 0.06 | 0.18 | 0.15 |
| 73 | 10.12 | O 87% | 0.23 | 0.17 | 0.02 | 0.14 |
| 74 | 10.26 | O 86% | 0.15 | 0.24 | 0.19 | 0.19 |
| 75 | 10.34 | O 84% | 0.13 | 0.35 | 0.14 | 0.21 |
| 76 | 10.50 | O 87% | 0.01 | 0.05 | 0.17 | 0.08 |
| 77 | 10.59 | O 92% | 0.44 | 0.56 | −0.02 | 0.33 |
| 78 | 10.69 | O 85% | 0.06 | 0.21 | 0.31 | 0.20 |
| 79 | 10.75 | O 80% | 0.05 | 0.25 | 0.03 | 0.11 |
| 80 | 10.79 | O 82% | −0.19 | 0.36 | 0.31 | 0.16 |
| 81 | 11.02 | O 90% | 0.49 | 0.43 | 0.65 | 0.52 |
| 82 | 11.33 | O 85% | 0.51 | 0.27 | 0.75 | 0.51 |
| 83 | 11.36 | O 85% | 0.70 | 0.32 | 0.58 | 0.53 |
| 84 | 11.76 | O 72% | 1.84 | 0.24 | 1.45 | 1.18 |
| 85 | 11.87 | O 80% | 0.70 | 0.22 | 0.87 | 0.60 |
| 86 | 11.98 | O 80% | 0.80 | −0.18 | 1.02 | 0.54 |
| 87 | 12.51 | O 82% | 3.11 | 0.56 | 0.54 | 1.40 |
| 88 | 13.38 | O 83% | 1.99 | 1.02 | 0.26 | 1.09 |
| 89 | 13.50 | O 82% | 1.89 | 0.75 | 0.56 | 1.07 |
| 90 | 13.58 | O 82% | 1.89 | 0.84 | 0.52 | 1.08 |
| 91 | 13.76 | O 83% | 1.29 | 1.00 | 1.27 | 1.19 |
| 92 | 14.17 | O 88% | 0.46 | 2.73 | 0.30 | 1.17 |
| 93 | 22.11 | O 85% | 0.03 | 0.44 | 0.22 | 0.23 |
| 94 | 22.90 | O 84% | 0.37 | 0.16 | 0.47 | 0.33 |
| 95 | 23.37 | O 83% | 0.18 | 0.34 | 0.17 | 0.23 |
| 96 | 23.68 | O 83% | 0.51 | 0.28 | 0.36 | 0.38 |
| 97 | 23.86 | O 84% | 0.21 | 0.38 | 0.32 | 0.30 |
| 98 | 24.62 | O 85% | 0.33 | 0.38 | 0.39 | 0.37 |
| 99 | 24.96 | O 84% | 0.68 | 0.36 | 0.29 | 0.44 |
| 100 | 25.24 | O 85% | 0.39 | 0.49 | 0.52 | 0.47 |
| 101 | 25.40 | O 83% | 0.44 | 0.34 | 0.51 | 0.43 |
| 102 | 25.79 | O 84% | 0.53 | 0.65 | 0.12 | 0.43 |
| 103 | 25.87 | O 83% | 0.18 | 0.25 | 0.36 | 0.26 |
| 104 | 26.08 | O 81% | 0.18 | 0.27 | 0.28 | 0.24 |
| 105 | 26.79 | O 80% | 0.16 | 0.12 | 0.13 | 0.14 |
| 106 | 26.89 | O 81% | 0.09 | 0.05 | 0.20 | 0.11 |
| 107 | 27.17 | O 80% | 0.00 | 0.08 | 0.06 | 0.05 |
| 108 | 27.37 | O 80% | 0.10 | 0.10 | 0.11 | 0.10 |
| 109 | 27.51 | O 81% | 0.32 | 0.20 | 0.15 | 0.22 |
| 110 | 27.82 | O 81% | 0.10 | 0.05 | 0.17 | 0.11 |
| 111 | 28.22 | O 91% | 0.18 | 0.29 | 0.23 | 0.23 |
| 112 | 28.34 | O 96% | 0.09 | 0.30 | 0.27 | 0.22 |
| 113 | 28.63 | O 95% | 0.17 | 0.21 | 0.35 | 0.24 |
| 114 | 28.80 | O 91% | 0.07 | 0.20 | 0.12 | 0.13 |
| 115 | 28.85 | O 94% | 0.00 | 0.14 | 0.12 | 0.09 |
| 116 | 28.99 | O 90% | 0.13 | 0.13 | 0.13 | 0.13 |
| 117 | 29.24 | O 97% | 0.44 | 0.43 | 0.31 | 0.40 |
| 118 | 29.27 | O 96% | 0.29 | 0.17 | 0.13 | 0.20 |
| 119 | 29.64 | O 93% | 0.28 | 0.12 | 0.14 | 0.18 |
| 120 | 29.77 | O 88% | 0.17 | −0.01 | 0.14 | 0.10 |

Over the whole mesh, with the branches numbered by frequency at each wave vector:

| Branch | Range (THz) | Mean γ | Its standard deviation | Heat capacity at 300 K (k) | Mostly |
| --- | --- | --- | --- | --- | --- |
| 1 | 0.29i to 0.94 | −5.68 | 9.34 | 0.984 | O 42% |
| 2 | 0.27 to 1.12 | −2.14 | 1.97 | 0.998 | O 43% |
| 3 | 0.40 to 1.27 | −0.58 | 1.30 | 0.997 | O 39% |
| 4 | 0.86 to 1.47 | −0.64 | 0.88 | 0.997 | O 40% |
| 5 | 1.03 to 1.59 | −0.28 | 0.79 | 0.996 | O 41% |
| 6 | 1.24 to 1.69 | −0.01 | 0.75 | 0.995 | O 41% |
| 7 | 1.39 to 1.90 | 0.36 | 0.62 | 0.994 | O 40% |
| 8 | 1.58 to 1.93 | 0.33 | 0.62 | 0.993 | O 43% |
| 9 | 1.71 to 2.06 | 0.26 | 0.51 | 0.993 | O 45% |
| 10 | 1.84 to 2.14 | 0.32 | 0.52 | 0.992 | O 44% |
| 11 | 1.91 to 2.23 | 0.46 | 0.53 | 0.991 | O 46% |
| 12 | 1.98 to 2.31 | 0.70 | 0.51 | 0.990 | O 42% |
| 13 | 2.09 to 2.38 | 0.75 | 0.46 | 0.989 | O 41% |
| 14 | 2.19 to 2.46 | 0.74 | 0.53 | 0.988 | O 41% |
| 15 | 2.35 to 2.57 | 0.87 | 0.45 | 0.987 | O 42% |
| 16 | 2.44 to 2.70 | 0.81 | 0.35 | 0.986 | O 44% |
| 17 | 2.53 to 2.79 | 0.74 | 0.30 | 0.985 | O 45% |
| 18 | 2.61 to 2.90 | 0.70 | 0.30 | 0.984 | O 48% |
| 19 | 2.72 to 3.01 | 0.77 | 0.28 | 0.983 | O 48% |
| 20 | 2.82 to 3.11 | 0.76 | 0.30 | 0.982 | O 49% |
| 21 | 2.90 to 3.18 | 0.79 | 0.29 | 0.980 | O 48% |
| 22 | 3.02 to 3.31 | 0.80 | 0.37 | 0.979 | O 46% |
| 23 | 3.13 to 3.37 | 0.86 | 0.34 | 0.978 | O 46% |
| 24 | 3.29 to 3.49 | 0.96 | 0.30 | 0.976 | O 48% |
| 25 | 3.38 to 3.58 | 1.04 | 0.33 | 0.975 | O 51% |
| 26 | 3.46 to 3.69 | 1.07 | 0.37 | 0.973 | O 51% |
| 27 | 3.56 to 3.79 | 1.05 | 0.35 | 0.972 | O 51% |
| 28 | 3.68 to 3.91 | 0.86 | 0.35 | 0.970 | O 52% |
| 29 | 3.75 to 4.02 | 0.88 | 0.28 | 0.968 | O 52% |
| 30 | 3.87 to 4.12 | 0.96 | 0.27 | 0.966 | O 52% |
| 31 | 4.00 to 4.21 | 1.01 | 0.29 | 0.965 | O 49% |
| 32 | 4.16 to 4.32 | 0.91 | 0.25 | 0.963 | O 52% |
| 33 | 4.24 to 4.46 | 1.07 | 0.28 | 0.961 | O 51% |
| 34 | 4.34 to 4.56 | 1.05 | 0.25 | 0.959 | O 52% |
| 35 | 4.42 to 4.70 | 0.88 | 0.26 | 0.957 | O 54% |
| 36 | 4.54 to 4.78 | 1.09 | 0.24 | 0.955 | O 51% |
| 37 | 4.70 to 4.94 | 1.15 | 0.24 | 0.952 | O 52% |
| 38 | 4.80 to 5.02 | 1.09 | 0.23 | 0.950 | O 54% |
| 39 | 4.92 to 5.14 | 1.21 | 0.27 | 0.948 | O 58% |
| 40 | 5.02 to 5.28 | 1.09 | 0.24 | 0.945 | O 61% |
| 41 | 5.14 to 5.35 | 0.97 | 0.27 | 0.943 | O 61% |
| 42 | 5.29 to 5.47 | 0.99 | 0.22 | 0.941 | O 64% |
| 43 | 5.36 to 5.64 | 0.99 | 0.21 | 0.938 | O 65% |
| 44 | 5.41 to 5.75 | 1.04 | 0.23 | 0.936 | O 62% |
| 45 | 5.59 to 5.88 | 1.11 | 0.27 | 0.933 | O 61% |
| 46 | 5.69 to 6.01 | 1.06 | 0.30 | 0.931 | O 64% |
| 47 | 5.76 to 6.15 | 0.94 | 0.23 | 0.928 | O 63% |
| 48 | 5.89 to 6.26 | 0.72 | 0.29 | 0.925 | O 63% |
| 49 | 6.06 to 6.30 | 0.79 | 0.24 | 0.922 | O 61% |
| 50 | 6.19 to 6.45 | 0.80 | 0.16 | 0.919 | O 64% |
| 51 | 6.39 to 6.67 | 0.62 | 0.19 | 0.915 | O 67% |
| 52 | 6.81 to 7.03 | 0.78 | 0.06 | 0.905 | O 58% |
| 53 | 7.41 to 7.82 | −0.41 | 0.12 | 0.884 | O 75% |
| 54 | 7.50 to 8.01 | −0.24 | 0.18 | 0.880 | O 71% |
| 55 | 7.94 to 8.13 | −0.32 | 0.13 | 0.873 | O 78% |
| 56 | 8.05 to 8.28 | −0.29 | 0.15 | 0.868 | O 80% |
| 57 | 8.26 to 8.44 | −0.25 | 0.09 | 0.863 | O 82% |
| 58 | 8.35 to 8.60 | −0.21 | 0.10 | 0.860 | O 81% |
| 59 | 8.42 to 8.67 | −0.13 | 0.10 | 0.857 | O 83% |
| 60 | 8.60 to 8.90 | −0.13 | 0.09 | 0.853 | O 82% |
| 61 | 8.71 to 8.99 | −0.11 | 0.08 | 0.849 | O 85% |
| 62 | 8.85 to 9.10 | −0.10 | 0.06 | 0.845 | O 85% |
| 63 | 8.94 to 9.17 | −0.08 | 0.07 | 0.842 | O 85% |
| 64 | 9.00 to 9.33 | 0.03 | 0.10 | 0.839 | O 84% |
| 65 | 9.12 to 9.44 | 0.09 | 0.09 | 0.834 | O 82% |
| 66 | 9.26 to 9.52 | 0.12 | 0.10 | 0.831 | O 86% |
| 67 | 9.40 to 9.60 | 0.08 | 0.07 | 0.827 | O 85% |
| 68 | 9.50 to 9.77 | 0.14 | 0.08 | 0.824 | O 85% |
| 69 | 9.61 to 9.84 | 0.10 | 0.11 | 0.820 | O 84% |
| 70 | 9.71 to 9.94 | 0.11 | 0.08 | 0.817 | O 86% |
| 71 | 9.86 to 10.05 | 0.12 | 0.06 | 0.814 | O 85% |
| 72 | 9.91 to 10.14 | 0.18 | 0.06 | 0.810 | O 86% |
| 73 | 10.06 to 10.22 | 0.19 | 0.07 | 0.807 | O 88% |
| 74 | 10.13 to 10.29 | 0.17 | 0.06 | 0.805 | O 87% |
| 75 | 10.19 to 10.40 | 0.20 | 0.08 | 0.801 | O 86% |
| 76 | 10.27 to 10.51 | 0.14 | 0.05 | 0.799 | O 86% |
| 77 | 10.38 to 10.59 | 0.22 | 0.05 | 0.796 | O 87% |
| 78 | 10.51 to 10.68 | 0.16 | 0.04 | 0.791 | O 85% |
| 79 | 10.57 to 10.76 | 0.24 | 0.06 | 0.788 | O 84% |
| 80 | 10.67 to 10.90 | 0.26 | 0.06 | 0.784 | O 85% |
| 81 | 10.92 to 11.04 | 0.46 | 0.04 | 0.778 | O 91% |
| 82 | 11.20 to 11.36 | 0.66 | 0.14 | 0.768 | O 86% |
| 83 | 11.33 to 11.65 | 0.65 | 0.14 | 0.762 | O 85% |
| 84 | 11.44 to 11.77 | 0.70 | 0.16 | 0.756 | O 77% |
| 85 | 11.62 to 11.89 | 0.78 | 0.07 | 0.751 | O 84% |
| 86 | 11.86 to 12.10 | 0.72 | 0.15 | 0.743 | O 81% |
| 87 | 12.06 to 12.64 | 1.16 | 0.26 | 0.731 | O 81% |
| 88 | 13.39 to 13.55 | 1.08 | 0.05 | 0.688 | O 82% |
| 89 | 13.51 to 13.67 | 1.17 | 0.08 | 0.683 | O 81% |
| 90 | 13.59 to 13.86 | 0.98 | 0.09 | 0.678 | O 81% |
| 91 | 13.76 to 14.20 | 1.03 | 0.05 | 0.667 | O 83% |
| 92 | 14.17 to 14.47 | 1.14 | 0.02 | 0.658 | O 86% |
| 93 | 21.36 to 22.23 | 0.29 | 0.03 | 0.394 | O 83% |
| 94 | 21.90 to 23.08 | 0.38 | 0.04 | 0.375 | O 83% |
| 95 | 22.14 to 23.59 | 0.36 | 0.07 | 0.363 | O 83% |
| 96 | 23.06 to 23.77 | 0.42 | 0.06 | 0.349 | O 83% |
| 97 | 23.78 to 24.44 | 0.30 | 0.04 | 0.330 | O 84% |
| 98 | 24.63 to 25.16 | 0.38 | 0.04 | 0.306 | O 85% |
| 99 | 25.01 to 25.31 | 0.40 | 0.04 | 0.299 | O 84% |
| 100 | 25.21 to 25.52 | 0.36 | 0.05 | 0.295 | O 84% |
| 101 | 25.31 to 25.79 | 0.32 | 0.06 | 0.290 | O 84% |
| 102 | 25.67 to 25.92 | 0.34 | 0.06 | 0.283 | O 84% |
| 103 | 25.82 to 26.14 | 0.32 | 0.07 | 0.279 | O 83% |
| 104 | 26.06 to 26.60 | 0.19 | 0.06 | 0.272 | O 82% |
| 105 | 26.76 to 27.10 | 0.16 | 0.03 | 0.257 | O 80% |
| 106 | 26.92 to 27.25 | 0.14 | 0.04 | 0.253 | O 81% |
| 107 | 27.18 to 27.38 | 0.11 | 0.03 | 0.249 | O 81% |
| 108 | 27.38 to 27.68 | 0.13 | 0.04 | 0.243 | O 81% |
| 109 | 27.56 to 27.90 | 0.14 | 0.03 | 0.239 | O 82% |
| 110 | 27.84 to 28.23 | 0.14 | 0.02 | 0.232 | O 85% |
| 111 | 28.19 to 28.39 | 0.19 | 0.02 | 0.226 | O 95% |
| 112 | 28.34 to 28.59 | 0.19 | 0.04 | 0.222 | O 92% |
| 113 | 28.54 to 28.79 | 0.19 | 0.03 | 0.219 | O 92% |
| 114 | 28.66 to 28.96 | 0.18 | 0.04 | 0.215 | O 93% |
| 115 | 28.87 to 29.10 | 0.15 | 0.06 | 0.213 | O 94% |
| 116 | 28.99 to 29.29 | 0.19 | 0.03 | 0.209 | O 94% |
| 117 | 29.14 to 29.52 | 0.22 | 0.03 | 0.206 | O 92% |
| 118 | 29.29 to 29.69 | 0.16 | 0.03 | 0.202 | O 91% |
| 119 | 29.64 to 29.93 | 0.20 | 0.04 | 0.196 | O 92% |
| 120 | 29.78 to 30.29 | 0.29 | 0.06 | 0.192 | O 89% |

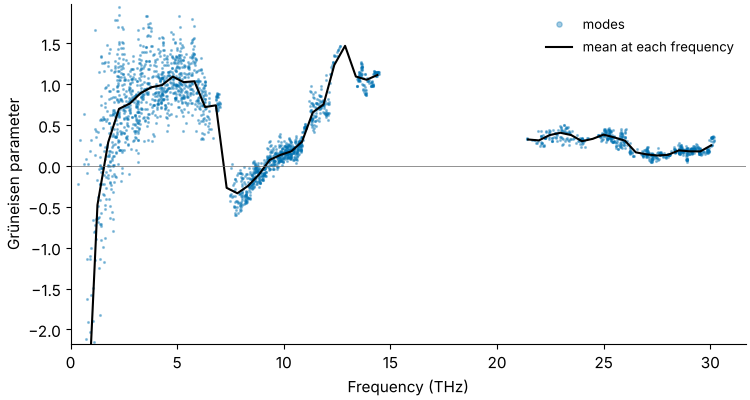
The volume Grüneisen parameters of 2,500 modes of S33 picked at random from the mesh, of which 23 lie outside the plot. A positive one softens as the crystal swells. Modes with a negative one hold 17.6% of the heat capacity at 300 K.

#### Expansion to first order

Warming at a fixed cell builds up a thermal pressure, positive in compression, whose slope with temperature is Σ c·γᵢ/V over the modes, where c is a mode's heat capacity. Letting the cell yield turns that into α = S·Σ c·γ/V. At 300 K, Cv = 2.2391 k per atom and V = 16.692 Å³ per atom, so Cv/V = 1.8520 MPa/K.

| Direction | γ, weighted by heat capacity | Thermal pressure's slope (MPa/K) | α (10⁻⁶/K) |
| --- | --- | --- | --- |
| xx | 0.580 | 1.074 | 11.26 |
| yy | 0.312 | 0.578 | 1.50 |
| zz | 0.376 | 0.697 | 4.86 |
| yz | 0.031 | 0.057 | 11.24 |
| xz | −0.008 | −0.015 | −0.52 |
| xy | 0.130 | 0.240 | 12.96 |

The first three add up to a volume coefficient of 17.6×10⁻⁶/K, and the shears are engineering strains. The tensor's principal values are −4.6, 7.1, 15.1×10⁻⁶/K. Zero-point motion alone swells the static cell by 0.55% in volume. The heat capacity at constant pressure adds T·V·α·C·α, which is 0.0073 k per atom at 300 K.

| T (K) | γ = αBV/Cv | α along a (10⁻⁶/K) | along b | along c | α volume | Volume over the static one (%) | Cp (J/(K mol of atoms)) |
| --- | --- | --- | --- | --- | --- | --- | --- |
| 30 | −0.365 | 1.69 | −1.11 | −1.19 | −2.06 | 0.540 | 2.354 |
| 40 | −0.040 | 3.03 | −0.77 | −0.82 | −0.34 | 0.539 | 3.607 |
| 50 | 0.139 | 4.20 | −0.32 | −0.28 | 1.60 | 0.539 | 4.811 |
| 75 | 0.322 | 6.26 | 0.69 | 1.11 | 5.79 | 0.549 | 7.518 |
| 100 | 0.372 | 7.53 | 1.37 | 2.23 | 8.75 | 0.567 | 9.818 |
| 125 | 0.389 | 8.42 | 1.83 | 3.05 | 10.89 | 0.592 | 11.711 |
| 150 | 0.395 | 9.12 | 2.19 | 3.66 | 12.52 | 0.621 | 13.248 |
| 200 | 0.399 | 10.13 | 2.73 | 4.48 | 14.86 | 0.690 | 15.579 |
| 250 | 0.398 | 10.79 | 3.14 | 5.03 | 16.46 | 0.769 | 17.314 |
| 300 | 0.395 | 11.26 | 3.46 | 5.42 | 17.62 | 0.854 | 18.677 |
| 350 | 0.392 | 11.59 | 3.71 | 5.71 | 18.49 | 0.944 | 19.764 |
| 400 | 0.389 | 11.83 | 3.90 | 5.93 | 19.15 | 1.039 | 20.634 |
| 450 | 0.387 | 12.01 | 4.06 | 6.10 | 19.66 | 1.136 | 21.333 |
| 500 | 0.385 | 12.15 | 4.19 | 6.24 | 20.06 | 1.235 | 21.898 |
| 600 | 0.381 | 12.35 | 4.37 | 6.44 | 20.63 | 1.439 | 22.736 |
| 700 | 0.379 | 12.47 | 4.49 | 6.57 | 21.01 | 1.647 | 23.312 |
| 800 | 0.378 | 12.56 | 4.58 | 6.66 | 21.27 | 1.858 | 23.725 |
| 900 | 0.377 | 12.62 | 4.64 | 6.72 | 21.46 | 2.072 | 24.030 |
| 1000 | 0.376 | 12.67 | 4.68 | 6.77 | 21.59 | 2.287 | 24.265 |

Under 30 K the mesh is too coarse for the few modes that count.

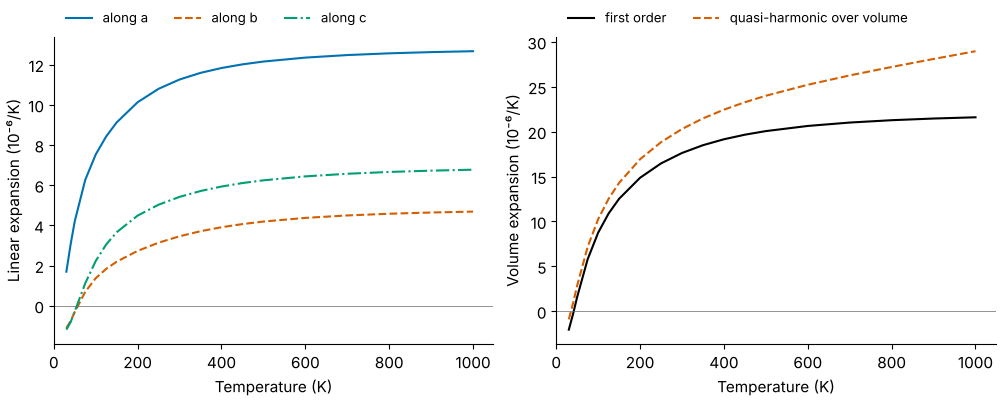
The coefficients of thermal expansion of S33, along the conventional cell's axes to first order (left) and of its volume (right). The quasi-harmonic curve ends where its least free energy leaves the volumes in the fit, or at 1,000 K.

#### The quasi-harmonic approximation over volume

At each of these volumes the cell's shape and the atoms were relaxed in the static potential, and the phonons were calculated again. Energies are in meV per atom, the static one being measured from the static minimum.

| Change (%) | Volume (Å³/atom) | Static energy | Static pressure (GPa) | Lowest mode (THz) | Mean (THz) | Phonons' free energy at 0 K | 300 K | 600 K | 900 K | In the fit |
| --- | --- | --- | --- | --- | --- | --- | --- | --- | --- | --- |
| −3.5 | 16.108 | 2.75 | 1.526 | 0.53i | 11.423 | 70.86 | 34.03 | −62.80 | −195.58 | no |
| −2.0 | 16.358 | 0.89 | 0.858 | 0.33i | 11.367 | 70.51 | 33.49 | −63.74 | −196.98 | yes |
| −1.0 | 16.525 | 0.22 | 0.423 | 0.31i | 11.328 | 70.27 | 33.02 | −64.59 | −198.24 | yes |
| 0.0 | 16.692 | 0.00 | 0.000 | 0.29i | 11.290 | 70.03 | 32.66 | −65.20 | −199.12 | yes |
| 1.0 | 16.859 | 0.21 | −0.408 | 0.28i | 11.253 | 69.81 | 32.34 | −65.72 | −199.86 | yes |
| 2.0 | 17.026 | 0.85 | −0.804 | 0.27i | 11.216 | 69.58 | 31.95 | −66.39 | −200.83 | yes |
| 3.5 | 17.276 | 2.55 | −1.367 | 0.26i | 11.159 | 69.22 | 31.29 | −67.54 | −202.50 | yes |
| 5.0 | 17.527 | 5.10 | −1.895 | 0.25i | 11.105 | 68.89 | 30.72 | −68.51 | −203.91 | yes |
| 7.0 | 17.860 | 9.73 | −2.538 | 0.23i | 11.033 | 68.44 | 29.80 | −70.14 | −206.28 | yes |
| 9.5 | 18.278 | 17.11 | −2.893 | 0.16i | 10.976 | 68.09 | 28.71 | −72.19 | −209.32 | no |

Modes that are imaginary or under 0.1 THz are left out of the sums, and take their entropy with them. So the fit uses the longest run of volumes round the static one in which a real lowest mode keeps a third of its frequency, the share that is left out changes by under 0.05%, the cell relaxed, and the results lie on smooth curves.

The static energy is fitted by a third-order Birch–Murnaghan curve, which gives the calculated pressures within 0.02 GPa, and the phonons' free energy by a parabola, which misses it at 300 K by at most 0.052 meV per atom. Their sum F is least at the equilibrium volume. There B = V·∂²F/∂V², α = (∂s/∂V)/B with s the entropy, and Cp = Cv + T·V·B·α².

| T (K) | Volume (Å³/atom) | B (GPa) | α volume (10⁻⁶/K) | The same to first order | Cp (J/(K mol of atoms)) |
| --- | --- | --- | --- | --- | --- |
| 0 | 16.7818 | 41.2 | 0.0 | 0.0 | 0.000 |
| 50 | 16.7815 | 41.1 | 2.9 | 1.6 | 4.826 |
| 75 | 16.7837 | 41.0 | 7.2 | 5.8 | 7.536 |
| 100 | 16.7875 | 40.8 | 10.2 | 8.7 | 9.835 |
| 125 | 16.7923 | 40.7 | 12.5 | 10.9 | 11.727 |
| 150 | 16.7980 | 40.5 | 14.3 | 12.5 | 13.262 |
| 200 | 16.8111 | 40.3 | 16.9 | 14.9 | 15.592 |
| 250 | 16.8261 | 40.0 | 18.8 | 16.5 | 17.326 |
| 300 | 16.8427 | 39.7 | 20.3 | 17.6 | 18.688 |
| 350 | 16.8603 | 39.4 | 21.5 | 18.5 | 19.774 |
| 400 | 16.8787 | 39.1 | 22.4 | 19.1 | 20.644 |
| 450 | 16.8979 | 38.8 | 23.3 | 19.7 | 21.343 |
| 500 | 16.9182 | 38.5 | 24.0 | 20.1 | 21.909 |
| 600 | 16.9599 | 37.9 | 25.2 | 20.6 | 22.750 |
| 700 | 17.0034 | 37.3 | 26.3 | 21.0 | 23.331 |
| 800 | 17.0489 | 36.7 | 27.2 | 21.3 | 23.751 |
| 900 | 17.0962 | 36.1 | 28.1 | 21.5 | 24.067 |
| 1000 | 17.1450 | 35.5 | 29.0 | 21.6 | 24.314 |

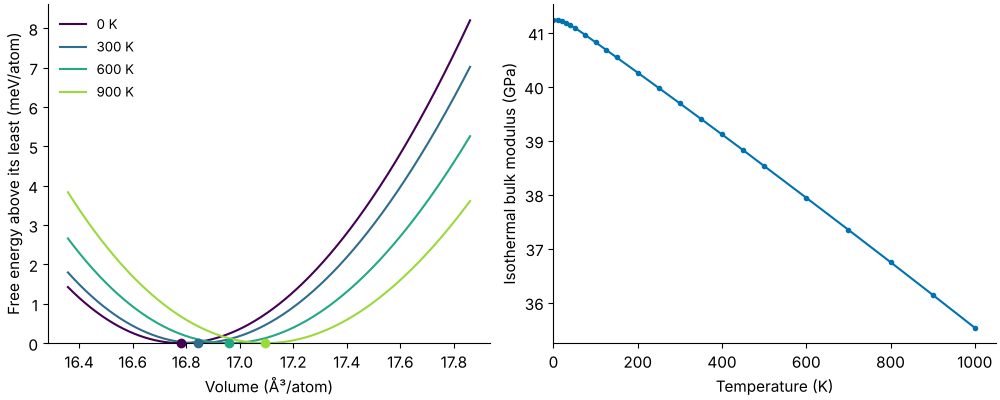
The fitted quasi-harmonic free energy of S33 against volume, each curve measured from its own lowest value, with a dot on each minimum that lies inside the range (left). The bulk modulus is the curvature at the minimum (right).

#### Error bars

The first-order calculation was repeated with a supercell of 1120 atoms, a mesh of 8×8×4 and strains of ±1.0%. Its lowest mode is 0.21i THz. At 300 K the two runs give the following.

| Run | α along a (10⁻⁶/K) | along b | along c | α volume | γ = αBV/Cv | Static B (GPa) | Cp (J/(K mol of atoms)) | Entropy (J/(K mol of atoms)) |
| --- | --- | --- | --- | --- | --- | --- | --- | --- |
| Main | 11.26 | 3.46 | 5.42 | 17.62 | 0.40 | 41.54 | 18.68 | 23.67 |
| Repeated | 11.07 | 3.73 | 4.23 | 17.15 | 0.38 | 41.54 | 18.67 | 23.69 |

The fit over volume was repeated without an outer volume.

| Fit | B (GPa) | α volume (10⁻⁶/K) |
| --- | --- | --- |
| All volumes | 39.69 | 20.29 |
| Without the smallest | 39.32 | 18.69 |
| Without the largest | 40.15 | 20.11 |

| Value | Source | Arithmetic | Change |
| --- | --- | --- | --- |
| Volume expansion, first order (10⁻⁶/K) | supercell, mesh and strain | 17.15 − 17.62 | −0.47 |
| Volume expansion, first order (10⁻⁶/K) | the two theories | 20.29 − 17.62 | 2.67 |
| Volume expansion, quasi-harmonic over volume (10⁻⁶/K) | the two theories | 17.62 − 20.29 | −2.67 |
| Volume expansion, quasi-harmonic over volume (10⁻⁶/K) | the fit's range | 18.69 − 20.29 | −1.60 |
| Grüneisen parameter, αBV/Cv | supercell, mesh and strain | 0.38 − 0.40 | −0.02 |
| Grüneisen parameter, αBV/Cv | the two theories | 2.67 × 0.0224, which is BV/Cv in 10⁶ K | 0.06 |
| Cp (J/(K mol of atoms)) | supercell, mesh and strain | 18.67 − 18.68 | −0.01 |
| Cp (J/(K mol of atoms)) | the expansion's bar | 2 × 2.71/26.83 × 0.06, which is Cp − Cv; 26.83 is the sum of the principal expansions without their signs | 0.01 |
| Vibrational entropy (J/(K mol of atoms)) | supercell, mesh and strain | 23.69 − 23.67 | 0.02 |
| Static bulk modulus (GPa) | supercell, mesh and strain | 41.54 − 41.54 | 0.00 |
| Bulk modulus, quasi-harmonic over volume (GPa) | the fit's range | 40.15 − 39.69 | 0.46 |

A value's bar is the root of the sum of the squares of its changes, and at least one in the last place that is printed.

### The polymorph's values

| At 300 K | Value | Error bar | The bar covers |
| --- | --- | --- | --- |
| Volume expansion, first order (10⁻⁶/K) | 17.6 | ±2.7 | supercell, mesh and strain; the two theories |
| Volume expansion, quasi-harmonic over volume (10⁻⁶/K) | 20.3 | ±3.1 | the two theories; the fit's range |
| Grüneisen parameter, αBV/Cv | 0.40 | ±0.06 | supercell, mesh and strain; the two theories |
| Cp (J/(K mol of atoms)) | 18.68 | ±0.01 | supercell, mesh and strain; the expansion's bar |
| Vibrational entropy (J/(K mol of atoms)) | 23.67 | ±0.02 | supercell, mesh and strain |
| Static bulk modulus (GPa) | 41.5 | ±0.1 | supercell, mesh and strain |
| Bulk modulus, quasi-harmonic over volume (GPa) | 39.7 | ±0.5 | the fit's range |
| Cp (J/(g K)) | 0.461 | ±0.001 | supercell, mesh and strain; the expansion's bar |
| Debye temperature of the hot limit, from the mean square frequency (K) | 902 | not calculated | nothing |

The linear expansion of S33 at 300 K, to first order and in 10⁻⁶/K, is:

| Run | Along a | Along b | Along c | Least principal value | Middle | Greatest |
| --- | --- | --- | --- | --- | --- | --- |
| Main | 11.3 | 3.5 | 5.4 | −4.6 | 7.1 | 15.1 |
| Repeated with other settings | 11.1 | 3.7 | 4.2 | −3.8 | 6.8 | 14.2 |

As a test, six supercells were drawn from the harmonic phonons' own distribution of displacements, with zero-point motion. This is the rms force that the harmonic constants miss in them, as a share of the whole, at the first of 100, 300 and 600 K where it passes 40%. The test's supercell is smaller than the phonons', and has harmonic constants of its own. A large share need not shift an element's mean frequency much.

| T (K) | All atoms of S33 | O | Sr | Mo | Sn |
| --- | --- | --- | --- | --- | --- |
| 600 | 50% | 56% | 49% | 40% | 37% |

No bar covers anharmonicity beyond the quasi-harmonic level or the functional's error. With the force constants interpolated between the supercell's own wave vectors, S33 has imaginary modes down to 0.36i THz, which are left out of any sum that meets them. At q = (−1/28, −1/28, −5/14) in the conventional cell's reciprocal axes, interpolation gives 0.36i THz, and a supercell that holds that wave vector gives 0.47 THz. So that mode is an artefact of the interpolation. False softness tends to overstate the atoms' thermal motion, and makes other values that hang on the lowest modes less sure. In S33 50% of the rms force at 600 K isn't harmonic, so its values at that temperature and above are rough. No separate long-range electric term is added to the phonons, so the splitting of longitudinal from transverse optical modes is missing at Γ and rough near it. Values above room temperature assume that the phase survives.

## Inelastic neutron scattering of polymorph S33

The phonons here are calculated in the learned interatomic potential that was used for the structure search.

A neutron that creates a phonon loses that phonon's energy, so the scattering at each momentum transfer Q maps the spectrum. For one mode of angular frequency ω and eigenvector e, the strength is |Σ b·exp(−Q·U·Q/2)·(Q·e)/√m|²·(n + 1)·ħ/(2ω). Σ runs over the primitive cell's N atoms, b is the natural element's coherent scattering length in pymatgen's table, U the atom's mean square displacement, m its mass and n the mode's occupation. The dynamical matrix is taken at Q with the atoms' positions in its phases, so e already holds the phase factor through which the atoms interfere. S(Q, E) is the sum of the strengths in an energy bin, averaged over the directions of Q, and divided by N and by the bin's width. Modes under 0.1 THz are left out.

### Polymorph S33

The phonons are the learned potential's, from a supercell of 2440 atoms. In each of 40 shells of Q, 0.25 1/Å thick, 100 vectors were drawn at random. The table gives S(Q, E) in thousandths of fm² per meV and atom, averaged over ranges of Q in 1/Å. Empty rows are skipped. Below the optical modes the scattering comes from few of the vectors, and is the least sure. Warming fills the low modes, but its thermal factor also weakens every one-phonon line, so the warm spectrum can lie under the cold one at high energies.

| Energy (meV) | 20 K, Q 0 to 2 | 20 K, Q 2 to 4 | 20 K, Q 4 to 6 | 20 K, Q 6 to 8 | 20 K, Q 8 to 10 | 300 K, Q 2 to 10 |
| --- | --- | --- | --- | --- | --- | --- |
| 0.0 to 2.6 | 1.1 | 14.5 | 52.4 | 57.0 | 83.8 | 239.8 |
| 2.6 to 5.2 | 5.8 | 58.6 | 164.1 | 266.1 | 385.0 | 573.8 |
| 5.2 to 7.8 | 5.7 | 52.8 | 144.1 | 235.3 | 338.2 | 351.9 |
| 7.8 to 10.4 | 5.0 | 46.2 | 125.1 | 218.2 | 303.0 | 240.7 |
| 10.4 to 13.0 | 4.0 | 37.9 | 103.7 | 171.0 | 243.3 | 157.5 |
| 13.0 to 15.6 | 3.1 | 30.4 | 77.9 | 139.5 | 194.0 | 110.8 |
| 15.6 to 18.2 | 2.9 | 25.5 | 67.6 | 117.9 | 163.4 | 82.9 |
| 18.2 to 20.8 | 2.4 | 21.2 | 56.3 | 97.7 | 137.5 | 64.9 |
| 20.8 to 23.4 | 2.8 | 20.8 | 55.4 | 95.5 | 137.8 | 58.7 |
| 23.4 to 26.1 | 2.5 | 18.3 | 47.6 | 81.7 | 112.5 | 46.9 |
| 26.1 to 28.7 | 1.1 | 7.3 | 18.6 | 33.8 | 48.3 | 18.8 |
| 28.7 to 31.3 | 0.2 | 1.5 | 3.7 | 6.7 | 9.8 | 3.3 |
| 31.3 to 33.9 | 1.0 | 9.6 | 23.6 | 39.8 | 53.3 | 17.3 |
| 33.9 to 36.5 | 1.8 | 14.7 | 37.2 | 65.8 | 86.4 | 26.9 |
| 36.5 to 39.1 | 2.2 | 15.7 | 38.2 | 67.3 | 94.1 | 29.2 |
| 39.1 to 41.7 | 2.8 | 16.9 | 41.2 | 70.5 | 96.9 | 28.3 |
| 41.7 to 44.3 | 3.3 | 17.3 | 40.8 | 70.8 | 96.2 | 26.9 |
| 44.3 to 46.9 | 1.6 | 8.5 | 20.3 | 34.7 | 48.3 | 13.6 |
| 46.9 to 49.5 | 1.5 | 7.7 | 20.6 | 34.9 | 47.8 | 15.4 |
| 49.5 to 52.1 | 0.6 | 3.1 | 7.9 | 13.3 | 17.5 | 5.9 |
| 52.1 to 54.7 | 0.0 | 0.2 | 0.5 | 0.6 | 1.2 | 0.3 |
| 54.7 to 57.3 | 1.0 | 6.2 | 15.8 | 25.1 | 38.9 | 12.7 |
| 57.3 to 59.9 | 0.7 | 3.7 | 9.1 | 15.9 | 22.9 | 8.2 |
| 86.0 to 88.6 | 0.0 | 0.0 | 0.1 | 0.3 | 0.2 | 0.1 |
| 88.6 to 91.2 | 0.1 | 0.9 | 2.5 | 4.4 | 6.9 | 2.2 |
| 91.2 to 93.8 | 0.1 | 1.5 | 4.0 | 6.6 | 10.2 | 3.3 |
| 93.8 to 96.4 | 0.1 | 1.3 | 3.6 | 6.8 | 10.3 | 3.2 |
| 96.4 to 99.0 | 0.1 | 1.1 | 2.9 | 4.2 | 6.9 | 2.1 |
| 99.0 to 101.6 | 0.1 | 0.8 | 2.1 | 3.8 | 6.6 | 1.8 |
| 101.6 to 104.2 | 0.2 | 1.6 | 3.8 | 7.4 | 10.1 | 3.0 |
| 104.2 to 106.8 | 0.5 | 3.4 | 8.5 | 14.8 | 22.4 | 6.2 |
| 106.8 to 109.4 | 0.3 | 2.5 | 5.9 | 10.8 | 16.2 | 4.6 |
| 109.4 to 112.0 | 0.2 | 1.7 | 4.1 | 7.3 | 10.0 | 2.9 |
| 112.0 to 114.6 | 0.3 | 2.8 | 7.0 | 12.2 | 17.3 | 4.4 |
| 114.6 to 117.2 | 0.4 | 2.4 | 5.2 | 10.1 | 13.8 | 3.8 |
| 117.2 to 119.9 | 1.0 | 4.0 | 9.5 | 17.0 | 25.2 | 6.7 |
| 119.9 to 122.5 | 0.8 | 3.4 | 7.9 | 14.2 | 20.9 | 5.1 |
| 122.5 to 125.1 | 0.4 | 2.1 | 4.9 | 8.6 | 12.5 | 3.1 |
| 125.1 to 127.7 | 0.0 | 0.0 | 0.0 | 0.0 | 0.1 | 0.0 |

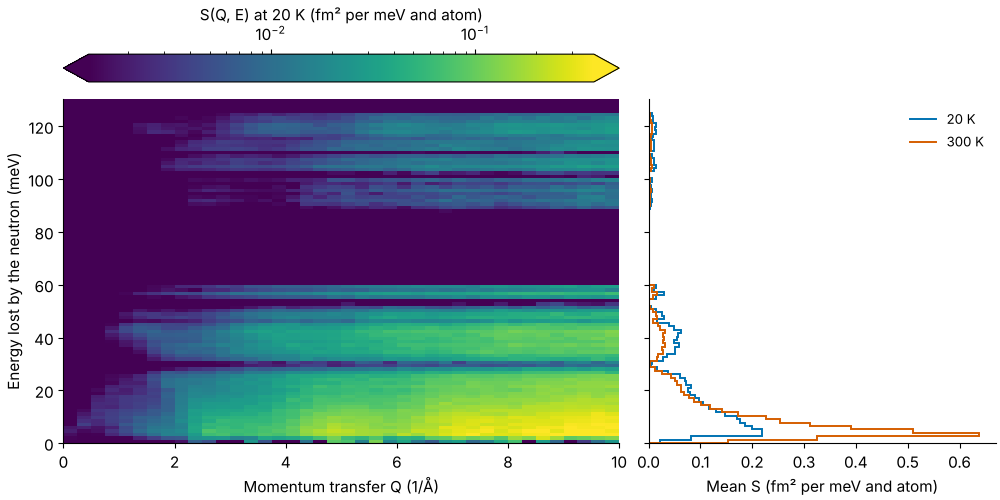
The coherent one-phonon scattering by a powder of S33 at 20 K (left, on a logarithmic scale), and its mean over Q from 2 to 10 1/Å at two temperatures (right). The speckle comes from sampling 100 vectors in each shell of Q.

These are the peaks of the mean spectrum at 20 K. A peak is a bin, 1.30 meV wide, that stands over three combined standard errors above the dip between it and any higher one. The search starts after the first bin that lies wholly above 0.1 THz, and at most the ten highest are listed.

| Energy (meV) | THz | S (fm² per meV and atom) | Standard error of S over ten batches of directions |
| --- | --- | --- | --- |
| 4.6 | 1.10 | 0.2185 | ±0.0041 |
| 21.5 | 5.20 | 0.0818 | ±0.0010 |
| 37.1 | 8.98 | 0.0580 | ±0.0006 |
| 42.3 | 10.24 | 0.0632 | ±0.0007 |
| 47.6 | 11.50 | 0.0291 | ±0.0005 |
| 56.7 | 13.70 | 0.0295 | ±0.0005 |
| 59.3 | 14.33 | 0.0150 | ±0.0003 |
| 104.9 | 25.36 | 0.0144 | ±0.0002 |
| 111.4 | 26.93 | 0.0108 | ±0.0003 |
| 117.9 | 28.51 | 0.0146 | ±0.0002 |

### Limits

As a test, six supercells were drawn from the harmonic phonons' own distribution of displacements, with zero-point motion. This is the rms force that the harmonic constants miss in them, as a share of the whole, at the first of 100, 300 and 600 K where it passes 40%. The test's supercell is smaller than the phonons', and has harmonic constants of its own. A large share need not shift an element's mean frequency much.

| T (K) | All atoms of S33 | O | Sr | Mo | Sn |
| --- | --- | --- | --- | --- | --- |
| 600 | 50% | 56% | 49% | 40% | 37% |

The bars cover the sampling alone. Incoherent scattering, absorption, scattering by several phonons and the modes' widths are left out, as is which Q and E an instrument can reach. With the force constants interpolated between the supercell's own wave vectors, S33 has imaginary modes down to 0.36i THz, which are left out of any sum that meets them. At q = (−1/28, −1/28, −5/14) in the conventional cell's reciprocal axes, interpolation gives 0.36i THz, and a supercell that holds that wave vector gives 0.47 THz. So that mode is an artefact of the interpolation. False softness tends to overstate the atoms' thermal motion, and makes other values that hang on the lowest modes less sure. In S33 50% of the rms force at 600 K isn't harmonic, so its values at that temperature and above are rough. No separate long-range electric term is added to the phonons, so the splitting of longitudinal from transverse optical modes is missing at Γ and rough near it.

## Powder patterns and thermal motion of polymorph S33

DFT here is VASP in r²SCAN+rVV10.

The phonons here are calculated in the learned interatomic potential that was used for the structure search.

A powder pattern is how a laboratory would recognise the phase. The lines' places follow from the cell by Bragg's law, λ = 2d sin θ, and their strengths from the structure factor F = Σ f·exp(−2π² g·U·g)·exp(2πi g·r), summed over the atoms. Here g is the reciprocal vector of length 1/d, r an atom's place, U its tensor of mean square displacements, and f its scattering strength. For X-rays f starts at the atomic number and falls with sin θ/λ, and for neutrons it's a fixed length, which doesn't grow with the atomic number. Both come from standard tables for neutral, natural atoms. The wavelength is set to λ = 1.5406 Å (copper Kα₁) throughout.

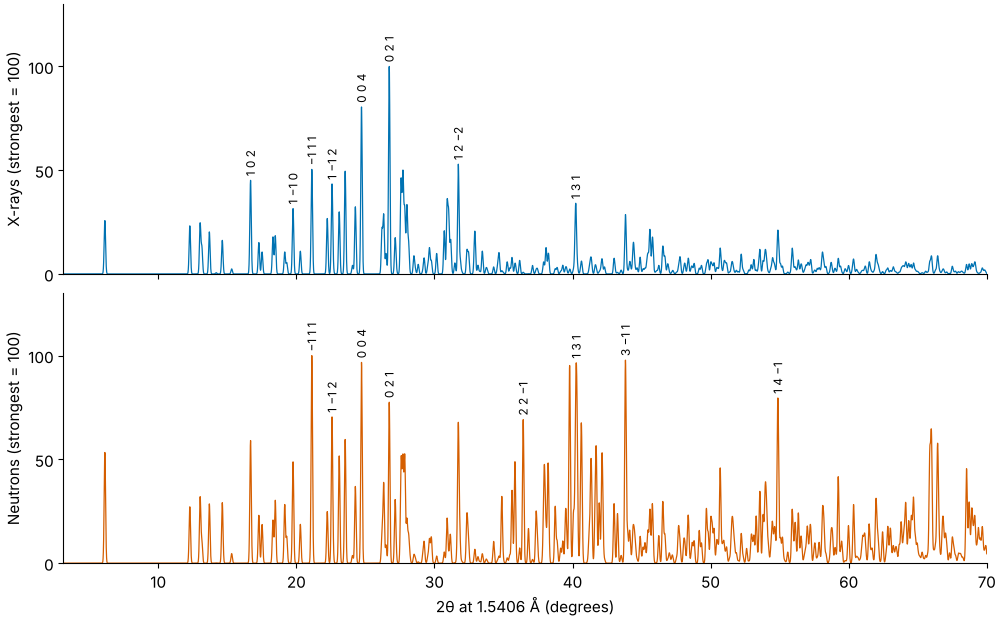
The calculated powder pattern of S33, for X-rays (top) and neutrons (bottom). Lines are given a full width of 0.12°, and some strong peaks are labelled, in the conventional cell of S33, by the reflection that adds the most at their top.

### Polymorph S33

DFT's static cell, in P1, has a = 6.829, b = 6.845 and c = 14.534 Å, with α = 86.8°, β = 81.3° and γ = 82.2°. The thermal strain comes from the learned potential's phonons in twelve strained cells. To first order it is the elastic compliance times Σ E·γ/V, where E is a mode's energy with its zero-point part, γ its Grüneisen tensor and V the volume. At 300 K that gives 0.45%, 0.21% and 0.27% along a, b and c. The cell then has a = 6.860, b = 6.859 and c = 14.573 Å, with α = 86.6°, β = 81.3° and γ = 82.0°, which is 0.9% larger in volume. The fractional coordinates are left as DFT's.

#### Thermal motion

An atom of mass m has U = Σ E·e·e*/(m·ω²), averaged over the mesh's wave vectors and summed over the branches, where E is a mode's energy with its zero-point part and e the atom's part of its eigenvector. These come from the learned potential's harmonic phonons, on a mesh of 10×10×4. A finite mesh misses a little of the longest waves' motion. At 300 K the distinct sites have the following, in Å², with B = 8π²U for the mean.

| Element and Wyckoff letter | x | y | z | Least U | Middle | Greatest | Mean U | B |
| --- | --- | --- | --- | --- | --- | --- | --- | --- |
| O a | 0.5736 | 0.9109 | 0.3939 | 0.0089 | 0.0191 | 0.0270 | 0.0183 | 1.45 |
| O a | 0.4231 | 0.2776 | 0.5631 | 0.0144 | 0.0316 | 0.0622 | 0.0360 | 2.85 |
| O a | 0.3982 | 0.7849 | 0.8702 | 0.0084 | 0.0200 | 0.0251 | 0.0178 | 1.41 |
| O a | 0.6144 | 0.6309 | 0.0274 | 0.0105 | 0.0230 | 0.0312 | 0.0216 | 1.70 |
| O a | 0.8058 | 0.2258 | 0.6206 | 0.0106 | 0.0247 | 0.0429 | 0.0261 | 2.06 |
| O a | 0.2062 | 0.8285 | 0.0579 | 0.0102 | 0.0171 | 0.0271 | 0.0181 | 1.43 |
| O a | 0.9408 | 0.9027 | 0.9209 | 0.0107 | 0.0200 | 0.0311 | 0.0206 | 1.62 |
| O a | 0.2707 | 0.4556 | 0.9871 | 0.0109 | 0.0159 | 0.0238 | 0.0169 | 1.33 |
| O a | 0.8697 | 0.2684 | 0.9950 | 0.0131 | 0.0188 | 0.0199 | 0.0173 | 1.36 |
| O a | 0.5839 | 0.8570 | 0.5943 | 0.0081 | 0.0307 | 0.0402 | 0.0263 | 2.08 |
| O a | 0.3652 | 0.9152 | 0.2234 | 0.0077 | 0.0271 | 0.0382 | 0.0243 | 1.92 |
| O a | 0.6653 | 0.6178 | 0.2413 | 0.0071 | 0.0127 | 0.0198 | 0.0132 | 1.04 |
| O a | 0.5331 | 0.0810 | 0.9651 | 0.0102 | 0.0301 | 0.0425 | 0.0276 | 2.18 |
| O a | 0.9341 | 0.8867 | 0.2750 | 0.0078 | 0.0149 | 0.0329 | 0.0185 | 1.46 |
| O a | 0.0912 | 0.4555 | 0.8025 | 0.0137 | 0.0244 | 0.0736 | 0.0372 | 2.94 |
| O a | 0.7782 | 0.7661 | 0.7588 | 0.0087 | 0.0331 | 0.0356 | 0.0258 | 2.04 |
| O a | 0.0506 | 0.5601 | 0.6178 | 0.0142 | 0.0408 | 0.0689 | 0.0413 | 3.26 |
| O a | 0.3422 | 0.4978 | 0.3812 | 0.0109 | 0.0203 | 0.0397 | 0.0236 | 1.87 |
| O a | 0.1182 | 0.2076 | 0.3320 | 0.0144 | 0.0246 | 0.0572 | 0.0321 | 2.53 |
| O a | 0.7639 | 0.9236 | 0.1157 | 0.0086 | 0.0143 | 0.0235 | 0.0155 | 1.22 |
| O a | 0.0625 | 0.2063 | 0.1486 | 0.0135 | 0.0185 | 0.0390 | 0.0237 | 1.87 |
| O a | 0.4652 | 0.1014 | 0.7485 | 0.0075 | 0.0111 | 0.0268 | 0.0151 | 1.19 |
| O a | 0.5039 | 0.5105 | 0.7109 | 0.0075 | 0.0263 | 0.0716 | 0.0351 | 2.77 |
| O a | 0.8273 | 0.5796 | 0.4638 | 0.0155 | 0.0286 | 0.0519 | 0.0320 | 2.53 |
| O a | 0.2001 | 0.8388 | 0.7177 | 0.0089 | 0.0189 | 0.0343 | 0.0207 | 1.63 |
| O a | 0.9303 | 0.9628 | 0.4762 | 0.0185 | 0.0201 | 0.0539 | 0.0308 | 2.43 |
| O a | 0.5971 | 0.2184 | 0.2527 | 0.0070 | 0.0272 | 0.0448 | 0.0263 | 2.08 |
| O a | 0.2877 | 0.5088 | 0.1933 | 0.0149 | 0.0219 | 0.0393 | 0.0254 | 2.00 |
| Sr a | 0.2162 | 0.1604 | 0.9032 | 0.0095 | 0.0135 | 0.0151 | 0.0127 | 1.01 |
| Sr a | 0.9425 | 0.5508 | 0.0951 | 0.0093 | 0.0131 | 0.0236 | 0.0153 | 1.21 |
| Sr a | 0.0942 | 0.3015 | 0.4953 | 0.0113 | 0.0141 | 0.0184 | 0.0146 | 1.15 |
| Mo a | 0.7357 | 0.8251 | 0.4808 | 0.0076 | 0.0162 | 0.0171 | 0.0137 | 1.08 |
| Mo a | 0.3834 | 0.6728 | 0.9877 | 0.0086 | 0.0097 | 0.0103 | 0.0095 | 0.75 |
| Mo a | 0.1198 | 0.0540 | 0.2417 | 0.0073 | 0.0129 | 0.0155 | 0.0119 | 0.94 |
| Mo a | 0.4609 | 0.4629 | 0.2691 | 0.0060 | 0.0111 | 0.0192 | 0.0121 | 0.96 |
| Mo a | 0.0311 | 0.6525 | 0.7270 | 0.0094 | 0.0130 | 0.0176 | 0.0133 | 1.05 |
| Mo a | 0.7690 | 0.0439 | 0.9997 | 0.0092 | 0.0098 | 0.0132 | 0.0107 | 0.85 |
| Mo a | 0.5529 | 0.2767 | 0.6563 | 0.0067 | 0.0107 | 0.0170 | 0.0115 | 0.91 |
| Sn a | 0.6434 | 0.9190 | 0.2527 | 0.0060 | 0.0072 | 0.0082 | 0.0071 | 0.56 |
| Sn a | 0.4949 | 0.8020 | 0.7320 | 0.0062 | 0.0075 | 0.0096 | 0.0077 | 0.61 |

| T (K) | Mean U of O | Mean U of Sr | Mean U of Mo | Mean U of Sn |
| --- | --- | --- | --- | --- |
| 0 | 0.0049 | 0.0021 | 0.0015 | 0.0011 |
| 100 | 0.0097 | 0.0051 | 0.0042 | 0.0027 |
| 200 | 0.0169 | 0.0096 | 0.0080 | 0.0050 |
| 300 | 0.0245 | 0.0142 | 0.0118 | 0.0074 |
| 400 | 0.0323 | 0.0189 | 0.0157 | 0.0098 |
| 600 | 0.0480 | 0.0282 | 0.0234 | 0.0147 |
| 900 | 0.0716 | 0.0422 | 0.0351 | 0.0220 |

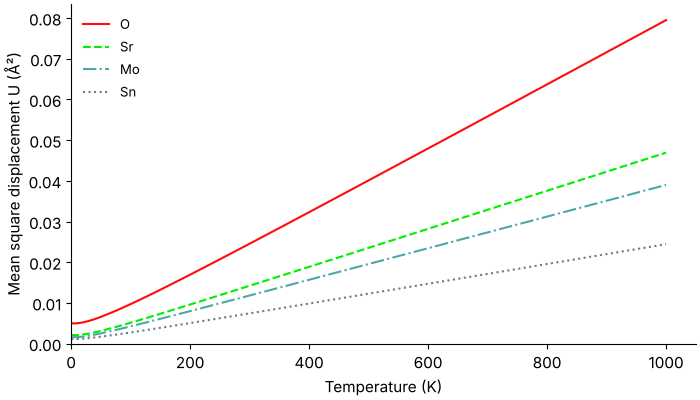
The harmonic mean square displacement along one direction in S33, averaged over directions and over each element's atoms. What remains at 0 K is zero-point motion.

#### The strongest X-ray line, worked through

For 0 2 1, d = 3.3327 Å, so 2θ = 26.73° and sin θ/λ = 0.1500 per Å. Each element's sum is over its atoms in the calculated cell of 40, and holds their phases and thermal factors.

| Element | f (electrons) | Sum, real part | Imaginary part |
| --- | --- | --- | --- |
| O | 6.47 | −1.421 | 0.257 |
| Sr | 32.15 | 1.274 | 2.453 |
| Mo | 35.88 | 1.970 | 4.943 |
| Sn | 43.30 | 0.324 | 1.380 |

Adding f times each sum gives |F| = 338.3 electrons. The line's strength is |F|² times the number of equivalent reflections, 2, times the Lorentz and polarisation factor (1 + cos²2θ)/(sin²θ·cos θ) = 34.6. Neutrons have the same form without the factor 1 + cos²2θ.

#### Lines

From 2θ = 3.1° to 70°, 503 distinct reflections reach 1% of the strongest for X-rays or for neutrons. These are the 150 strongest. Reflections that overlap are listed apart.

| h k l | d (Å) | 2θ (°) | Equivalents | X-ray F (electrons) | X-ray strength (strongest = 100) | Neutron F (fm) | Neutron strength (strongest = 100) |
| --- | --- | --- | --- | --- | --- | --- | --- |
| 0 0 1 | 14.3954 | 6.13 | 2 | 38.2 | 25.7 | 12.2 | 55.1 |
| 0 0 2 | 7.1977 | 12.29 | 2 | 73.1 | 23.2 | 17.3 | 28.1 |
| 0 1 0 | 6.7868 | 13.03 | 2 | 79.0 | 24.0 | 19.8 | 32.6 |
| 1 0 0 | 6.7222 | 13.16 | 2 | 57.6 | 12.5 | 11.3 | 10.5 |
| 1 0 1 | 6.4580 | 13.70 | 2 | 76.3 | 20.2 | 19.8 | 29.5 |
| 0 1 −1 | 6.0463 | 14.64 | 2 | 73.0 | 16.2 | 21.3 | 30.1 |
| 1 0 2 | 5.3092 | 16.68 | 2 | 139.2 | 45.1 | 34.5 | 61.1 |
| 1 1 0 | 5.1260 | 17.29 | 2 | 83.6 | 15.1 | 22.3 | 23.8 |
| 1 1 1 | 5.0580 | 17.52 | 2 | 70.7 | 10.5 | 20.2 | 19.0 |
| 0 1 −2 | 4.8423 | 18.31 | 2 | 96.2 | 17.8 | 22.4 | 21.4 |
| 0 0 3 | 4.7985 | 18.48 | 2 | 98.6 | 18.3 | 27.3 | 31.2 |
| 1 1 −1 | 4.6285 | 19.16 | 2 | 77.5 | 10.5 | 27.3 | 29.0 |
| 1 0 −2 | 4.5937 | 19.31 | 2 | 55.6 | 5.3 | 18.3 | 12.9 |
| 1 −1 0 | 4.4891 | 19.76 | 2 | 136.4 | 30.6 | 36.7 | 49.5 |
| 1 −1 1 | 4.3732 | 20.29 | 2 | 83.9 | 10.9 | 23.5 | 19.3 |
| −1 1 1 | 4.2030 | 21.12 | 2 | 163.0 | 38.0 | 50.7 | 82.9 |
| 1 0 3 | 4.2023 | 21.12 | 2 | 92.9 | 12.4 | 25.2 | 20.6 |
| 0 1 3 | 3.9940 | 22.24 | 2 | 144.1 | 26.7 | 29.7 | 25.7 |
| 1 −1 2 | 3.9343 | 22.58 | 2 | 182.4 | 41.4 | 49.8 | 70.3 |
| 0 1 −3 | 3.8463 | 23.11 | 2 | 158.7 | 29.9 | 44.4 | 53.4 |
| 1 1 3 | 3.7769 | 23.54 | 2 | 208.1 | 49.5 | 48.5 | 61.6 |
| 1 0 −3 | 3.6639 | 24.27 | 2 | 173.8 | 32.3 | 39.4 | 38.2 |
| 0 0 4 | 3.5988 | 24.72 | 2 | 279.4 | 80.4 | 64.8 | 100.0 |
| 1 −1 3 | 3.3987 | 26.20 | 2 | 150.3 | 20.6 | 24.4 | 12.7 |
| 2 0 1 | 3.3828 | 26.32 | 2 | 171.7 | 26.6 | 41.3 | 36.0 |
| 0 2 1 | 3.3327 | 26.73 | 2 | 338.3 | 100.0 | 62.6 | 80.2 |
| 1 1 −3 | 3.2813 | 27.15 | 2 | 137.1 | 15.9 | 38.7 | 29.9 |
| 0 1 4 | 3.2334 | 27.56 | 2 | 171.5 | 24.1 | 29.9 | 17.2 |
| 2 0 2 | 3.2290 | 27.60 | 2 | 171.7 | 24.1 | 43.9 | 37.1 |
| 2 1 1 | 3.2155 | 27.72 | 2 | 239.9 | 46.5 | 50.9 | 49.5 |
| 1 2 1 | 3.2006 | 27.85 | 2 | 180.6 | 26.1 | 51.2 | 49.7 |
| 2 1 0 | 3.1836 | 28.00 | 2 | 201.6 | 32.2 | 33.3 | 20.8 |
| −1 1 3 | 3.1697 | 28.13 | 2 | 131.8 | 13.6 | 23.5 | 10.3 |
| 2 1 −1 | 3.0115 | 29.64 | 2 | 132.0 | 12.2 | 26.4 | 11.7 |
| 1 0 −4 | 2.9981 | 29.78 | 2 | 94.6 | 6.2 | 27.6 | 12.8 |
| 1 −1 4 | 2.9088 | 30.71 | 2 | 178.9 | 20.8 | 18.8 | 5.5 |
| 2 0 −2 | 2.8900 | 30.92 | 2 | 226.4 | 32.8 | 37.8 | 22.2 |
| 1 −2 0 | 2.8803 | 31.02 | 2 | 169.8 | 18.3 | 6.9 | 0.7 |
| 2 −1 1 | 2.8691 | 31.15 | 2 | 93.5 | 5.5 | 29.0 | 12.9 |
| 1 2 −2 | 2.8179 | 31.73 | 2 | 294.7 | 52.6 | 66.7 | 65.9 |
| −1 2 1 | 2.8094 | 31.83 | 2 | 26.9 | 0.4 | 31.8 | 14.9 |
| 2 −1 2 | 2.7648 | 32.35 | 2 | 137.4 | 11.0 | 38.8 | 21.5 |
| −1 1 4 | 2.7169 | 32.94 | 2 | 151.8 | 12.9 | 18.4 | 4.7 |
| 1 1 5 | 2.6753 | 33.47 | 2 | 142.6 | 11.0 | 18.7 | 4.7 |
| 0 1 −5 | 2.6132 | 34.29 | 2 | 81.2 | 3.4 | 29.0 | 10.8 |
| −2 1 2 | 2.5703 | 34.88 | 2 | 54.2 | 1.4 | 51.5 | 33.0 |
| 1 0 −5 | 2.5185 | 35.62 | 2 | 120.9 | 6.9 | 52.3 | 32.7 |
| 1 −1 5 | 2.5042 | 35.83 | 2 | 91.7 | 3.9 | 64.5 | 49.2 |
| 2 2 −1 | 2.4645 | 36.43 | 2 | 42.4 | 0.8 | 78.9 | 71.5 |
| −1 2 3 | 2.4398 | 36.81 | 2 | 16.9 | 0.1 | 39.1 | 17.2 |
| 2 2 3 | 2.4050 | 37.36 | 2 | 65.3 | 1.8 | 46.6 | 23.8 |
| 1 1 −5 | 2.3724 | 37.89 | 2 | 95.1 | 3.7 | 32.0 | 10.9 |
| 1 0 6 | 2.3703 | 37.93 | 2 | 72.5 | 2.2 | 37.1 | 14.7 |
| 2 −1 4 | 2.3672 | 37.98 | 2 | 34.9 | 0.5 | 56.5 | 34.0 |
| 2 0 5 | 2.3611 | 38.08 | 2 | 175.3 | 12.5 | 37.7 | 15.1 |
| −2 1 3 | 2.3529 | 38.22 | 2 | 92.4 | 3.4 | 59.3 | 36.9 |
| −1 1 5 | 2.3501 | 38.27 | 2 | 135.9 | 7.4 | 40.7 | 17.4 |
| 2 1 5 | 2.3222 | 38.75 | 2 | 78.9 | 2.4 | 52.3 | 28.1 |
| 0 1 6 | 2.2910 | 39.29 | 2 | 104.2 | 4.1 | 33.1 | 10.9 |
| 1 −2 4 | 2.2800 | 39.49 | 2 | 79.0 | 2.3 | 46.6 | 21.6 |
| 1 2 −4 | 2.2758 | 39.57 | 2 | 77.8 | 2.3 | 36.1 | 12.9 |
| 1 2 5 | 2.2647 | 39.77 | 2 | 42.9 | 0.7 | 74.3 | 54.1 |
| 0 3 0 | 2.2623 | 39.81 | 2 | 66.3 | 1.6 | 69.3 | 46.9 |
| 0 3 1 | 2.2487 | 40.07 | 2 | 67.0 | 1.6 | 48.5 | 22.7 |
| 0 2 5 | 2.2400 | 40.23 | 2 | 170.8 | 10.5 | 39.2 | 14.8 |
| 1 3 1 | 2.2385 | 40.26 | 2 | 202.1 | 14.7 | 74.0 | 52.4 |
| 1 3 0 | 2.2351 | 40.32 | 2 | 32.1 | 0.4 | 52.2 | 26.0 |
| 0 1 −6 | 2.2342 | 40.34 | 2 | 77.5 | 2.1 | 57.7 | 31.8 |
| 0 3 −1 | 2.2213 | 40.58 | 2 | 63.6 | 1.4 | 43.8 | 18.2 |
| −1 2 4 | 2.2189 | 40.63 | 2 | 43.9 | 0.7 | 50.2 | 23.7 |
| 3 1 2 | 2.2177 | 40.65 | 2 | 82.3 | 2.4 | 43.2 | 17.6 |
| 3 1 0 | 2.2166 | 40.67 | 2 | 85.8 | 2.6 | 48.4 | 22.1 |
| 1 3 2 | 2.1894 | 41.20 | 2 | 61.2 | 1.3 | 36.2 | 12.0 |
| 0 3 2 | 2.1833 | 41.32 | 2 | 121.1 | 5.0 | 61.4 | 34.5 |
| 1 −1 6 | 2.1802 | 41.38 | 2 | 104.4 | 3.7 | 46.4 | 19.6 |
| 3 0 −1 | 2.1671 | 41.64 | 2 | 105.2 | 3.7 | 54.9 | 27.2 |
| 1 0 −6 | 2.1631 | 41.72 | 2 | 80.5 | 2.2 | 73.7 | 48.8 |
| 3 0 3 | 2.1527 | 41.93 | 2 | 51.0 | 0.9 | 57.5 | 29.4 |
| 3 1 3 | 2.1432 | 42.13 | 2 | 138.0 | 6.2 | 69.5 | 42.7 |
| 3 1 −1 | 2.1412 | 42.17 | 2 | 57.5 | 1.1 | 35.9 | 11.3 |
| −2 2 2 | 2.1015 | 43.01 | 2 | 102.6 | 3.3 | 50.8 | 22.0 |
| 2 −2 3 | 2.0899 | 43.26 | 2 | 49.1 | 0.7 | 54.1 | 24.7 |
| 1 −2 5 | 2.0652 | 43.80 | 2 | 89.9 | 2.4 | 39.8 | 13.1 |
| 1 1 −6 | 2.0648 | 43.81 | 2 | 138.1 | 5.7 | 52.0 | 22.3 |
| 1 −3 0 | 2.0634 | 43.84 | 2 | 119.8 | 4.3 | 44.3 | 16.2 |
| 3 −1 1 | 2.0631 | 43.85 | 2 | 213.2 | 13.5 | 77.0 | 48.8 |
| −1 1 6 | 2.0571 | 43.98 | 2 | 47.7 | 0.7 | 39.0 | 12.5 |
| 1 0 7 | 2.0509 | 44.12 | 2 | 94.8 | 2.6 | 37.5 | 11.4 |
| 2 3 2 | 1.9932 | 45.47 | 2 | 162.8 | 7.3 | 40.1 | 12.4 |
| 2 1 −5 | 1.9874 | 45.61 | 2 | 213.2 | 12.4 | 53.0 | 21.6 |
| −2 2 3 | 1.9808 | 45.77 | 2 | 194.2 | 10.2 | 52.9 | 21.4 |
| 1 3 −3 | 1.9615 | 46.25 | 2 | 124.3 | 4.1 | 42.0 | 13.3 |
| 3 2 3 | 1.9498 | 46.54 | 2 | 202.8 | 10.7 | 54.8 | 22.3 |
| 2 −1 6 | 1.9437 | 46.69 | 2 | 167.5 | 7.2 | 41.1 | 12.5 |
| 3 0 5 | 1.9064 | 47.66 | 2 | 63.5 | 1.0 | 39.8 | 11.3 |
| 0 3 −4 | 1.8817 | 48.33 | 2 | 103.4 | 2.5 | 39.6 | 10.9 |
| 2 0 7 | 1.8788 | 48.41 | 2 | 130.1 | 4.0 | 39.8 | 11.0 |
| 2 1 7 | 1.8643 | 48.81 | 2 | 146.4 | 5.0 | 39.8 | 10.9 |
| 3 2 −2 | 1.8514 | 49.17 | 2 | 108.5 | 2.7 | 48.6 | 16.0 |
| 2 −2 5 | 1.8333 | 49.69 | 2 | 128.8 | 3.7 | 62.1 | 25.7 |
| 1 1 −7 | 1.8225 | 50.01 | 2 | 121.3 | 3.2 | 48.5 | 15.5 |
| −1 2 6 | 1.8187 | 50.12 | 2 | 130.4 | 3.7 | 50.3 | 16.6 |
| 0 3 5 | 1.8144 | 50.24 | 2 | 155.1 | 5.2 | 50.4 | 16.6 |
| 0 0 8 | 1.7994 | 50.69 | 2 | 238.2 | 12.1 | 85.2 | 46.7 |
| 0 2 −7 | 1.7284 | 52.93 | 2 | 148.9 | 4.3 | 42.4 | 10.8 |
| 0 1 −8 | 1.7224 | 53.13 | 2 | 188.2 | 6.8 | 46.9 | 13.1 |
| 3 3 2 | 1.7174 | 53.30 | 2 | 99.3 | 1.9 | 62.8 | 23.4 |
| 3 −2 3 | 1.7094 | 53.57 | 2 | 237.5 | 10.6 | 75.3 | 33.3 |
| 1 4 1 | 1.7026 | 53.80 | 2 | 122.8 | 2.8 | 46.8 | 12.8 |
| 4 0 1 | 1.6976 | 53.97 | 2 | 183.2 | 6.2 | 63.7 | 23.5 |
| 1 3 −5 | 1.6952 | 54.05 | 2 | 134.6 | 3.3 | 54.6 | 17.3 |
| 1 4 2 | 1.6827 | 54.49 | 2 | 161.4 | 4.7 | 45.3 | 11.7 |
| 1 4 −1 | 1.6726 | 54.84 | 2 | 261.1 | 12.2 | 88.9 | 44.7 |
| 4 1 3 | 1.6715 | 54.88 | 2 | 163.3 | 4.8 | 57.3 | 18.6 |
| −1 3 5 | 1.6710 | 54.90 | 2 | 176.1 | 5.5 | 70.7 | 28.2 |
| 4 0 3 | 1.6626 | 55.20 | 2 | 136.3 | 3.3 | 46.6 | 12.1 |
| 4 1 −1 | 1.6435 | 55.90 | 2 | 240.2 | 9.9 | 64.6 | 22.9 |
| 3 1 −5 | 1.6375 | 56.12 | 2 | 76.4 | 1.0 | 48.9 | 13.0 |
| −1 1 8 | 1.6314 | 56.35 | 2 | 198.4 | 6.6 | 67.6 | 24.8 |
| 1 4 −2 | 1.6261 | 56.55 | 2 | 146.2 | 3.6 | 45.6 | 11.2 |
| 4 2 2 | 1.6077 | 57.26 | 2 | 193.0 | 6.0 | 49.7 | 13.0 |
| 4 1 −2 | 1.5863 | 58.10 | 2 | 142.8 | 3.2 | 50.7 | 13.3 |
| −1 3 6 | 1.5584 | 59.24 | 2 | 180.8 | 4.9 | 83.0 | 34.6 |
| 1 −1 9 | 1.5411 | 59.98 | 2 | 146.1 | 3.1 | 59.3 | 17.3 |
| 2 0 9 | 1.5325 | 60.35 | 2 | 203.8 | 6.0 | 75.3 | 27.7 |
| −4 1 2 | 1.5069 | 61.49 | 2 | 179.9 | 4.5 | 53.4 | 13.5 |
| 3 −3 0 | 1.4964 | 61.96 | 2 | 201.9 | 5.5 | 69.2 | 22.4 |
| 3 −3 2 | 1.4859 | 62.45 | 2 | 92.1 | 1.1 | 57.8 | 15.5 |
| −3 3 1 | 1.4778 | 62.83 | 2 | 144.5 | 2.8 | 62.3 | 17.8 |
| 3 −3 3 | 1.4577 | 63.80 | 2 | 119.3 | 1.8 | 56.9 | 14.6 |
| 2 3 −6 | 1.4534 | 64.01 | 2 | 115.9 | 1.7 | 50.6 | 11.5 |
| 1 3 −7 | 1.4515 | 64.11 | 2 | 145.1 | 2.7 | 51.3 | 11.7 |
| −3 2 5 | 1.4466 | 64.35 | 2 | 164.8 | 3.4 | 62.0 | 17.1 |
| 4 3 0 | 1.4432 | 64.52 | 2 | 169.9 | 3.6 | 49.4 | 10.8 |
| 3 −1 8 | 1.4402 | 64.67 | 2 | 97.5 | 1.2 | 50.8 | 11.4 |
| 1 4 6 | 1.4395 | 64.70 | 2 | 149.0 | 2.7 | 52.4 | 12.1 |
| 3 −3 4 | 1.4172 | 65.85 | 2 | 122.6 | 1.8 | 62.7 | 16.9 |
| 1 4 −5 | 1.4167 | 65.88 | 2 | 150.6 | 2.7 | 85.8 | 31.6 |
| 4 3 4 | 1.4144 | 65.99 | 2 | 127.5 | 1.9 | 83.8 | 30.1 |
| 4 1 7 | 1.4142 | 66.01 | 2 | 202.5 | 4.9 | 66.2 | 18.8 |
| 3 4 4 | 1.4064 | 66.42 | 2 | 205.1 | 4.9 | 99.5 | 42.0 |
| 4 −1 6 | 1.4057 | 66.46 | 2 | 161.5 | 3.0 | 54.7 | 12.7 |
| 3 1 9 | 1.4049 | 66.50 | 2 | 75.9 | 0.7 | 53.0 | 11.9 |
| 1 −1 10 | 1.3995 | 66.79 | 2 | 102.7 | 1.2 | 60.1 | 15.2 |
| 2 0 10 | 1.3982 | 66.86 | 2 | 112.4 | 1.5 | 54.3 | 12.4 |
| 4 0 −5 | 1.3681 | 68.53 | 2 | 150.4 | 2.5 | 94.7 | 36.5 |
| 4 1 −5 | 1.3647 | 68.73 | 2 | 189.7 | 3.9 | 75.1 | 22.9 |
| 1 −3 8 | 1.3614 | 68.92 | 2 | 178.0 | 3.4 | 70.7 | 20.2 |
| 5 1 0 | 1.3533 | 69.39 | 2 | 47.3 | 0.2 | 63.8 | 16.3 |
| −3 3 4 | 1.3487 | 69.66 | 2 | 140.4 | 2.1 | 56.6 | 12.7 |

### Limits

As a test, six supercells were drawn from the harmonic phonons' own distribution of displacements, with zero-point motion. This is the rms force that the harmonic constants miss in them, as a share of the whole, at the first of 100, 300 and 600 K where it passes 40%. The test's supercell is smaller than the phonons', and has harmonic constants of its own. A large share need not shift an element's mean frequency much.

| T (K) | All atoms of S33 | O | Sr | Mo | Sn |
| --- | --- | --- | --- | --- | --- |
| 600 | 50% | 56% | 49% | 40% | 37% |

Texture, absorption, anomalous scattering and diffuse scattering are left out. With the force constants interpolated between the supercell's own wave vectors, S33 has imaginary modes down to 0.36i THz, which are left out of any sum that meets them. At q = (−1/28, −1/28, −5/14) in the conventional cell's reciprocal axes, interpolation gives 0.36i THz, and a supercell that holds that wave vector gives 0.47 THz. So that mode is an artefact of the interpolation. False softness tends to overstate the atoms' thermal motion, and makes other values that hang on the lowest modes less sure. In S33 50% of the rms force at 600 K isn't harmonic, so its values at that temperature and above are rough. No separate long-range electric term is added to the phonons, so the splitting of longitudinal from transverse optical modes is missing at Γ and rough near it.

## Local structure and the atoms' vibrations of polymorph S33

The phonons here are calculated in the learned interatomic potential that was used for the structure search.

Total scattering and X-ray absorption fine structure see distances between atoms, blurred by vibration. Neighbours tend to move together, so the blur is less than their separate motions would give. For two atoms joined by the unit vector d, the mean square relative displacement is σ² = d·U₁·d + d·U₂·d − 2⟨(d·u₁)(d·u₂)⟩, where U is an atom's own mean square displacement and the last term is summed over all the phonons with their phases.

### Polymorph S33

The phonons are the learned potential's, from a supercell of 2440 atoms and a mesh of 10×10×4 wave vectors. Distances are those of its static structure, with no thermal expansion.

#### Near contacts

Each row is a set of contacts that symmetry makes equal, in the first shell of its two elements. Two elements are listed if their shortest distance is within 1.25 times the larger of their nearest-neighbour distances. A shell ends at the widest gap in their distances that begins within 1.35 times the shortest. σ² is in Å². The last column is the share of the two atoms' separate motion at 300 K that their moving together removes.

| Pair | Length (Å) | In the primitive cell | σ² at 20 K | σ² at 100 K | σ² at 200 K | σ² at 300 K | σ² at 450 K | σ² at 600 K | Correlation |
| --- | --- | --- | --- | --- | --- | --- | --- | --- | --- |
| Sr–O | 2.451 | 1 | 0.0030 | 0.0036 | 0.0052 | 0.0069 | 0.0098 | 0.0127 | 69% |
| Sr–O | 2.458 | 1 | 0.0031 | 0.0037 | 0.0053 | 0.0071 | 0.0100 | 0.0130 | 74% |
| Sr–O | 2.517 | 1 | 0.0037 | 0.0045 | 0.0066 | 0.0091 | 0.0129 | 0.0169 | 65% |
| Sr–O | 2.520 | 1 | 0.0038 | 0.0048 | 0.0072 | 0.0099 | 0.0141 | 0.0185 | 71% |
| Sr–O | 2.521 | 1 | 0.0038 | 0.0047 | 0.0070 | 0.0096 | 0.0137 | 0.0179 | 69% |
| Sr–O | 2.525 | 1 | 0.0035 | 0.0046 | 0.0069 | 0.0096 | 0.0137 | 0.0180 | 65% |
| Sr–O | 2.560 | 1 | 0.0040 | 0.0049 | 0.0074 | 0.0102 | 0.0146 | 0.0191 | 60% |
| Sr–O | 2.562 | 1 | 0.0050 | 0.0059 | 0.0084 | 0.0115 | 0.0164 | 0.0215 | 57% |
| Sr–O | 2.567 | 1 | 0.0037 | 0.0051 | 0.0082 | 0.0114 | 0.0165 | 0.0217 | 59% |
| Sr–O | 2.570 | 1 | 0.0052 | 0.0062 | 0.0090 | 0.0124 | 0.0178 | 0.0234 | 56% |
| Sr–O | 2.572 | 1 | 0.0042 | 0.0058 | 0.0092 | 0.0130 | 0.0188 | 0.0247 | 66% |
| Sr–O | 2.573 | 1 | 0.0039 | 0.0060 | 0.0099 | 0.0141 | 0.0204 | 0.0269 | 54% |
| Sr–O | 2.612 | 1 | 0.0046 | 0.0066 | 0.0106 | 0.0151 | 0.0219 | 0.0288 | 55% |
| Sr–O | 2.612 | 1 | 0.0042 | 0.0055 | 0.0082 | 0.0113 | 0.0163 | 0.0213 | 50% |
| Sr–O | 2.628 | 1 | 0.0047 | 0.0059 | 0.0088 | 0.0121 | 0.0174 | 0.0229 | 49% |
| Sr–O | 2.632 | 1 | 0.0049 | 0.0066 | 0.0104 | 0.0147 | 0.0213 | 0.0280 | 43% |
| Sr–O | 2.663 | 1 | 0.0052 | 0.0066 | 0.0100 | 0.0139 | 0.0201 | 0.0264 | 51% |
| Sr–O | 2.713 | 1 | 0.0059 | 0.0081 | 0.0127 | 0.0180 | 0.0261 | 0.0345 | 47% |
| Sr–O | 2.720 | 1 | 0.0072 | 0.0103 | 0.0169 | 0.0242 | 0.0354 | 0.0469 | 39% |
| Sr–O | 2.782 | 1 | 0.0062 | 0.0126 | 0.0228 | 0.0333 | 0.0493 | 0.0654 | 18% |
| Sr–O | 2.789 | 1 | 0.0080 | 0.0125 | 0.0213 | 0.0308 | 0.0454 | 0.0601 | 20% |
| Sr–O | 2.946 | 1 | 0.0070 | 0.0175 | 0.0327 | 0.0483 | 0.0717 | 0.0953 | −14% |
| Sr–O | 3.110 | 1 | 0.0089 | 0.0160 | 0.0282 | 0.0411 | 0.0609 | 0.0808 | −3% |
| Mo–O | 1.716 | 1 | 0.0013 | 0.0013 | 0.0014 | 0.0014 | 0.0016 | 0.0018 | 96% |
| Mo–O | 1.717 | 1 | 0.0013 | 0.0013 | 0.0013 | 0.0014 | 0.0015 | 0.0017 | 95% |
| Mo–O | 1.718 | 1 | 0.0013 | 0.0013 | 0.0013 | 0.0014 | 0.0015 | 0.0017 | 94% |
| Mo–O | 1.718 | 1 | 0.0013 | 0.0013 | 0.0013 | 0.0014 | 0.0015 | 0.0017 | 96% |
| Mo–O | 1.718 | 1 | 0.0013 | 0.0013 | 0.0014 | 0.0014 | 0.0016 | 0.0018 | 96% |
| Mo–O | 1.719 | 1 | 0.0013 | 0.0013 | 0.0013 | 0.0014 | 0.0015 | 0.0017 | 94% |
| Mo–O | 1.721 | 1 | 0.0013 | 0.0013 | 0.0013 | 0.0014 | 0.0015 | 0.0017 | 95% |
| Mo–O | 1.722 | 1 | 0.0013 | 0.0013 | 0.0013 | 0.0014 | 0.0015 | 0.0017 | 96% |
| Mo–O | 1.727 | 1 | 0.0013 | 0.0013 | 0.0014 | 0.0014 | 0.0015 | 0.0017 | 96% |
| Mo–O | 1.731 | 1 | 0.0013 | 0.0014 | 0.0014 | 0.0014 | 0.0015 | 0.0017 | 95% |
| Mo–O | 1.736 | 1 | 0.0013 | 0.0013 | 0.0014 | 0.0014 | 0.0015 | 0.0017 | 93% |
| Mo–O | 1.738 | 1 | 0.0014 | 0.0014 | 0.0014 | 0.0014 | 0.0016 | 0.0018 | 93% |
| Mo–O | 1.739 | 1 | 0.0014 | 0.0014 | 0.0014 | 0.0015 | 0.0016 | 0.0018 | 93% |
| Mo–O | 1.740 | 1 | 0.0014 | 0.0014 | 0.0014 | 0.0015 | 0.0017 | 0.0019 | 92% |
| Mo–O | 1.757 | 1 | 0.0014 | 0.0014 | 0.0015 | 0.0015 | 0.0017 | 0.0019 | 94% |
| Mo–O | 1.762 | 1 | 0.0014 | 0.0014 | 0.0015 | 0.0015 | 0.0017 | 0.0019 | 93% |
| Mo–O | 1.792 | 1 | 0.0014 | 0.0014 | 0.0015 | 0.0016 | 0.0018 | 0.0020 | 92% |
| Mo–O | 1.797 | 1 | 0.0015 | 0.0015 | 0.0015 | 0.0016 | 0.0018 | 0.0021 | 93% |
| Mo–O | 1.799 | 1 | 0.0015 | 0.0015 | 0.0015 | 0.0016 | 0.0018 | 0.0021 | 94% |
| Mo–O | 1.809 | 1 | 0.0015 | 0.0015 | 0.0016 | 0.0017 | 0.0019 | 0.0022 | 92% |
| Mo–O | 1.815 | 1 | 0.0016 | 0.0016 | 0.0016 | 0.0018 | 0.0020 | 0.0024 | 91% |
| Mo–O | 1.817 | 1 | 0.0015 | 0.0015 | 0.0016 | 0.0017 | 0.0020 | 0.0023 | 92% |
| Mo–O | 1.817 | 1 | 0.0016 | 0.0016 | 0.0017 | 0.0018 | 0.0021 | 0.0025 | 92% |
| Mo–O | 1.824 | 1 | 0.0016 | 0.0016 | 0.0017 | 0.0018 | 0.0021 | 0.0025 | 93% |
| Mo–O | 1.828 | 1 | 0.0015 | 0.0016 | 0.0016 | 0.0018 | 0.0021 | 0.0024 | 91% |
| Mo–O | 1.833 | 1 | 0.0016 | 0.0016 | 0.0017 | 0.0018 | 0.0021 | 0.0024 | 90% |
| Mo–O | 1.835 | 1 | 0.0016 | 0.0016 | 0.0017 | 0.0018 | 0.0021 | 0.0025 | 92% |
| Mo–O | 1.850 | 1 | 0.0017 | 0.0017 | 0.0018 | 0.0019 | 0.0022 | 0.0026 | 90% |
| Sn–O | 2.002 | 1 | 0.0020 | 0.0020 | 0.0023 | 0.0026 | 0.0033 | 0.0041 | 82% |
| Sn–O | 2.003 | 1 | 0.0020 | 0.0020 | 0.0023 | 0.0027 | 0.0034 | 0.0042 | 85% |
| Sn–O | 2.013 | 1 | 0.0020 | 0.0021 | 0.0023 | 0.0028 | 0.0035 | 0.0044 | 84% |
| Sn–O | 2.023 | 1 | 0.0020 | 0.0021 | 0.0024 | 0.0029 | 0.0037 | 0.0046 | 82% |
| Sn–O | 2.024 | 1 | 0.0020 | 0.0021 | 0.0024 | 0.0028 | 0.0036 | 0.0045 | 80% |
| Sn–O | 2.025 | 1 | 0.0022 | 0.0022 | 0.0025 | 0.0029 | 0.0037 | 0.0046 | 84% |
| Sn–O | 2.025 | 1 | 0.0020 | 0.0021 | 0.0024 | 0.0029 | 0.0037 | 0.0046 | 79% |
| Sn–O | 2.028 | 1 | 0.0022 | 0.0023 | 0.0025 | 0.0029 | 0.0038 | 0.0047 | 83% |
| Sn–O | 2.031 | 1 | 0.0022 | 0.0023 | 0.0025 | 0.0030 | 0.0038 | 0.0047 | 81% |
| Sn–O | 2.032 | 1 | 0.0021 | 0.0022 | 0.0025 | 0.0030 | 0.0039 | 0.0048 | 82% |
| Sn–O | 2.047 | 1 | 0.0023 | 0.0024 | 0.0026 | 0.0031 | 0.0040 | 0.0050 | 79% |
| Sn–O | 2.049 | 1 | 0.0023 | 0.0024 | 0.0027 | 0.0031 | 0.0040 | 0.0050 | 77% |

Where a shell is narrow, a measurement sees its thermal σ² and the static variance of its lengths added together. By kind, and split at any gap of over 0.2 Å, these are:

| Pair | Contacts in the primitive cell | Mean length (Å) | Static variance (Å²) | Thermal σ² at 20 K (Å²) | At 300 K | Range of lengths (Å) | Range of σ² at 300 K |
| --- | --- | --- | --- | --- | --- | --- | --- |
| Sr–O | 23 | 2.635 | 0.0230 | 0.0049 | 0.0168 | 2.451 to 3.110 | 0.0069 to 0.0483 |
| Mo–O | 28 | 1.768 | 0.0021 | 0.0014 | 0.0016 | 1.716 to 1.850 | 0.0014 to 0.0019 |
| Sn–O | 12 | 2.025 | 0.0002 | 0.0021 | 0.0029 | 2.002 to 2.049 | 0.0026 to 0.0031 |

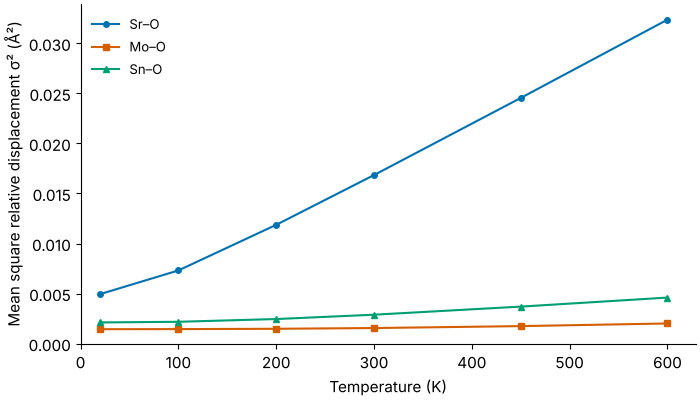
The mean σ² of each kind of near contact in S33. A stiff bond has a small value that rises slowly.

#### Pair distribution

Every pair within 13.5 Å adds a Gaussian of variance σ² at its distance. With ρᵢⱼ(r) the pairs of two elements per Å and per atom, each counted from both of its atoms, ρ the atoms per Å³ and w an element's weight, G(r) = Σ wᵢ·wⱼ·ρᵢⱼ(r)/(⟨w⟩²·r) − 4πr·ρ. Here ρ = 1/16.692. For X-rays w is taken as the atomic number, and for neutrons it is the natural element's scattering length in pymatgen's table. At 300 K, in 1/Å²:

| r (Å) | X-rays | neutrons |
| --- | --- | --- |
| 1.20 | −0.90 | −0.90 |
| 1.30 | −0.98 | −0.98 |
| 1.40 | −1.05 | −1.05 |
| 1.50 | −1.13 | −1.13 |
| 1.60 | −1.18 | −1.18 |
| 1.70 | 2.44 | 2.63 |
| 1.80 | 2.39 | 2.58 |
| 1.90 | −0.69 | −0.70 |
| 2.00 | 0.84 | 0.42 |
| 2.10 | −0.60 | −0.78 |
| 2.20 | −1.63 | −1.63 |
| 2.30 | −1.64 | −1.62 |
| 2.40 | −1.32 | −1.21 |
| 2.50 | −0.87 | −0.59 |
| 2.60 | −0.83 | −0.25 |
| 2.70 | −1.02 | 0.45 |
| 2.80 | −0.99 | 1.91 |
| 2.90 | −0.97 | 2.62 |
| 3.00 | −1.29 | 1.21 |
| 3.10 | −1.60 | −0.31 |
| 3.20 | −1.60 | −0.84 |
| 3.30 | −1.03 | −0.90 |
| 3.40 | 0.27 | −0.76 |
| 3.50 | 1.11 | −0.70 |
| 3.60 | 0.63 | −0.83 |
| 3.70 | 1.65 | −0.62 |
| 3.80 | 1.13 | −0.59 |
| 3.90 | 0.07 | −0.48 |
| 4.00 | 1.16 | 0.24 |
| 4.10 | 1.96 | 0.49 |
| 4.20 | 1.48 | 0.21 |
| 4.30 | 0.70 | 0.09 |
| 4.40 | 0.59 | 0.25 |
| 4.50 | 0.77 | 0.44 |
| 4.60 | 0.66 | 0.36 |
| 4.70 | 0.23 | 0.09 |
| 4.80 | 0.04 | 0.09 |
| 4.90 | −0.07 | 0.23 |
| 5.00 | −0.45 | 0.23 |
| 5.10 | −0.68 | 0.38 |
| 5.20 | −0.54 | 0.60 |
| 5.30 | −0.31 | 0.67 |
| 5.40 | −0.49 | 0.48 |
| 5.50 | −0.98 | 0.16 |
| 5.60 | −1.15 | 0.05 |
| 5.70 | −0.76 | 0.14 |
| 5.80 | −0.31 | 0.04 |
| 5.90 | −0.32 | −0.33 |
| 6.00 | −0.53 | −0.62 |
| 6.10 | −0.51 | −0.72 |
| 6.20 | −0.19 | −0.71 |
| 6.30 | −0.11 | −0.72 |
| 6.40 | −0.37 | −0.78 |
| 6.50 | −0.70 | −0.83 |
| 6.60 | −0.74 | −0.75 |
| 6.70 | 0.04 | −0.34 |
| 6.80 | 1.84 | 0.43 |
| 6.90 | 2.51 | 0.87 |
| 7.00 | 1.51 | 0.77 |
| 7.10 | 0.74 | 0.68 |
| 7.20 | 0.28 | 0.66 |
| 7.30 | 0.10 | 0.64 |
| 7.40 | 0.08 | 0.60 |
| 7.50 | −0.11 | 0.47 |
| 7.60 | −0.35 | 0.27 |
| 7.70 | −0.38 | 0.09 |
| 7.80 | −0.27 | −0.05 |
| 7.90 | −0.26 | −0.19 |
| 8.00 | −0.36 | −0.34 |

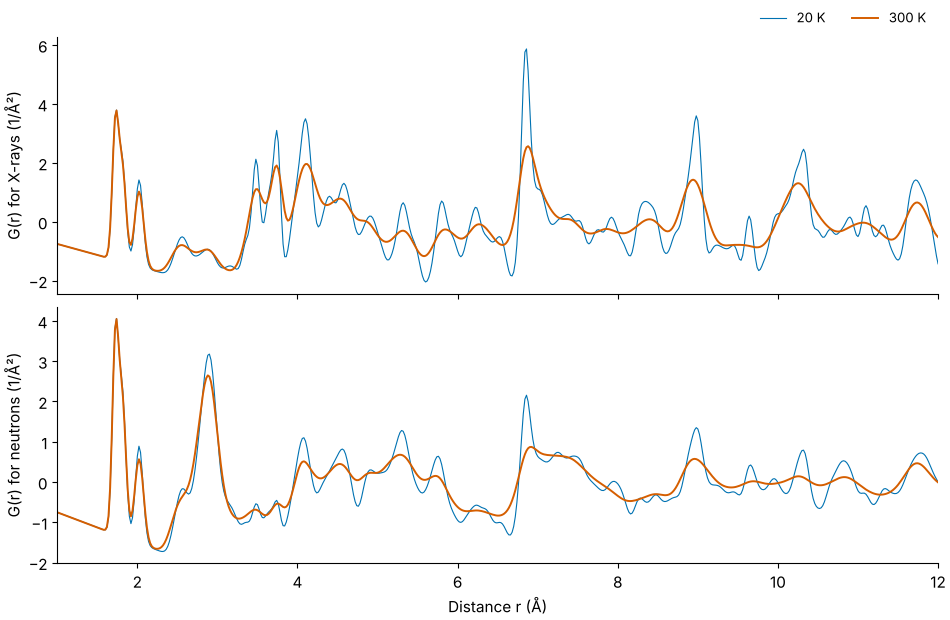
The reduced pair distribution function of S33 at 20 and 300 K, weighted for X-rays and for neutrons. The peaks' widths come from harmonic vibration alone, with no instrument's blur.

#### Kinetic energies and isotopes

An atom's kinetic energy K is half of its share of every mode's energy, and its mean force constant is its mass times its mean square angular frequency. K exceeds the classical 3kT/2 by an amount that, when hot, goes as the force constant over the mass, so among one element's sites the stiffest draws the heavy isotopes most. Modes too soft to count elsewhere are given their classical energy here. For a nominal isotope one unit heavier than the element's mean mass m, whether or not it has one, ln β = (K/kT − 3/2)/(m + 1), to first order in the mass. For the first site below at 300 K that is (55.987/25.852 − 1.5)/(16.00 + 1) = 39.16×10⁻³. Between two phases at equilibrium the difference of their 1000 ln β is the vibrational part of the fractionation, per thousand. In the heaviest elements the nucleus's size matters more.

| Element | Atoms | Nearest neighbour (Å) | K at 20 K (meV) | K at 300 K | K at 600 K | Force constant (N/m) | 1000 ln β at 300 K | At 600 K |
| --- | --- | --- | --- | --- | --- | --- | --- | --- |
| O | 1 | 1.824 | 42.078 | 55.987 | 87.239 | 258 | 39.16 | 11.02 |
| O | 1 | 1.722 | 39.197 | 56.152 | 87.737 | 277 | 39.54 | 11.58 |
| O | 1 | 1.828 | 41.769 | 56.321 | 87.602 | 270 | 39.92 | 11.43 |
| O | 1 | 1.738 | 38.663 | 55.535 | 87.322 | 265 | 38.13 | 11.11 |
| O | 1 | 1.718 | 40.232 | 56.578 | 87.991 | 284 | 40.50 | 11.87 |
| O | 1 | 1.740 | 39.607 | 55.617 | 87.284 | 263 | 38.32 | 11.07 |
| O | 1 | 1.739 | 39.245 | 55.579 | 87.275 | 262 | 38.23 | 11.06 |
| O | 1 | 1.762 | 40.826 | 55.891 | 87.366 | 264 | 38.94 | 11.16 |
| O | 1 | 1.757 | 41.010 | 55.992 | 87.422 | 265 | 39.17 | 11.23 |
| O | 1 | 1.817 | 39.931 | 55.602 | 87.210 | 260 | 38.28 | 10.98 |
| O | 1 | 1.799 | 42.070 | 56.960 | 88.018 | 282 | 41.37 | 11.90 |
| O | 1 | 1.850 | 42.857 | 55.838 | 87.065 | 252 | 38.82 | 10.82 |
| O | 1 | 1.736 | 38.647 | 55.921 | 87.610 | 273 | 39.01 | 11.44 |
| O | 1 | 1.815 | 42.808 | 56.456 | 87.538 | 266 | 40.23 | 11.36 |
| O | 1 | 1.731 | 38.385 | 55.653 | 87.413 | 267 | 38.40 | 11.21 |
| O | 1 | 1.797 | 41.627 | 56.772 | 87.946 | 280 | 40.95 | 11.82 |
| O | 1 | 1.718 | 39.846 | 56.702 | 88.084 | 287 | 40.79 | 11.98 |
| O | 1 | 1.719 | 39.497 | 56.140 | 87.708 | 276 | 39.51 | 11.55 |
| O | 1 | 1.721 | 39.815 | 56.728 | 88.112 | 288 | 40.85 | 12.01 |
| O | 1 | 1.835 | 42.108 | 56.056 | 87.352 | 262 | 39.32 | 11.15 |
| O | 1 | 1.717 | 40.573 | 56.844 | 88.169 | 289 | 41.11 | 12.07 |
| O | 1 | 1.833 | 43.428 | 56.506 | 87.495 | 264 | 40.34 | 11.31 |
| O | 1 | 1.792 | 40.600 | 56.480 | 87.835 | 278 | 40.28 | 11.70 |
| O | 1 | 1.727 | 39.381 | 56.066 | 87.644 | 274 | 39.34 | 11.48 |
| O | 1 | 1.817 | 42.595 | 56.384 | 87.491 | 265 | 40.06 | 11.30 |
| O | 1 | 1.718 | 39.402 | 56.086 | 87.666 | 274 | 39.39 | 11.50 |
| O | 1 | 1.809 | 40.120 | 55.879 | 87.407 | 265 | 38.91 | 11.21 |
| O | 1 | 1.716 | 39.504 | 56.108 | 87.682 | 275 | 39.44 | 11.52 |
| Sr | 1 | 2.451 | 11.976 | 40.219 | 78.287 | 102 | 0.63 | 0.16 |
| Sr | 1 | 2.521 | 10.917 | 40.018 | 78.185 | 88 | 0.54 | 0.14 |
| Sr | 1 | 2.458 | 11.417 | 40.117 | 78.236 | 95 | 0.58 | 0.15 |
| Mo | 1 | 1.718 | 27.036 | 49.232 | 83.545 | 965 | 4.17 | 1.19 |
| Mo | 1 | 1.738 | 27.710 | 49.401 | 83.648 | 982 | 4.24 | 1.22 |
| Mo | 1 | 1.717 | 27.679 | 49.470 | 83.698 | 992 | 4.27 | 1.23 |
| Mo | 1 | 1.716 | 26.912 | 49.133 | 83.496 | 958 | 4.13 | 1.18 |
| Mo | 1 | 1.718 | 27.449 | 49.408 | 83.652 | 983 | 4.24 | 1.22 |
| Mo | 1 | 1.736 | 27.588 | 49.446 | 83.677 | 987 | 4.26 | 1.22 |
| Mo | 1 | 1.718 | 27.621 | 49.401 | 83.660 | 986 | 4.24 | 1.22 |
| Sn | 1 | 2.002 | 19.896 | 43.213 | 79.872 | 443 | 1.43 | 0.37 |
| Sn | 1 | 2.003 | 20.143 | 43.262 | 79.896 | 448 | 1.45 | 0.38 |

### Limits

As a test, six supercells were drawn from the harmonic phonons' own distribution of displacements, with zero-point motion. This is the rms force that the harmonic constants miss in them, as a share of the whole, at the first of 100, 300 and 600 K where it passes 40%. The test's supercell is smaller than the phonons', and has harmonic constants of its own. A large share need not shift an element's mean frequency much.

| T (K) | All atoms of S33 | O | Sr | Mo | Sn |
| --- | --- | --- | --- | --- | --- |
| 600 | 50% | 56% | 49% | 40% | 37% |

The motion is harmonic, so the peaks are symmetric. These values have no error bar of their own. With the force constants interpolated between the supercell's own wave vectors, S33 has imaginary modes down to 0.36i THz, which are left out of any sum that meets them. At q = (−1/28, −1/28, −5/14) in the conventional cell's reciprocal axes, interpolation gives 0.36i THz, and a supercell that holds that wave vector gives 0.47 THz. So that mode is an artefact of the interpolation. False softness tends to overstate the atoms' thermal motion, and makes other values that hang on the lowest modes less sure. In S33 50% of the rms force at 600 K isn't harmonic, so its values at that temperature and above are rough. No separate long-range electric term is added to the phonons, so the splitting of longitudinal from transverse optical modes is missing at Γ and rough near it.

## Optical properties of Sr3Sn2Mo7O28 in polymorph S33

It is one ordered structure, in space group P1.

#### Set-up

The cell has 40 atoms, and these vectors in Å, which fix the axes x, y and z and all fractional coordinates: a₁ = (6.8294, -0.0088, 0.0054); a₂ = (0.9330, 6.7809, -0.0040); a₃ = (2.1763, 0.5362, 14.3597). The ground state is that of r²SCAN+rVV10 in VASP, at 600 eV on a 3×3×2 mesh, with 324 valence electrons.

```
       N       E                     dE             d eps       ncg     rms          rms(c)
DAV:   1    -0.548206841073E+03   -0.54821E+03   -0.86262E+00  7632   0.228E+01    0.153E+01
DAV:   2    -0.547892804681E+03    0.31404E+00   -0.17252E+00  7488   0.123E+01    0.780E+00
DAV:   3    -0.547894016422E+03   -0.12117E-02   -0.35755E-01  7560   0.587E+00    0.305E+00
DAV:   4    -0.547847221934E+03    0.46794E-01   -0.85792E-02  7648   0.282E+00    0.458E-01
DAV:   5    -0.547850803156E+03   -0.35812E-02   -0.27809E-02  7440   0.814E-01    0.504E-01
DAV:   6    -0.547850722402E+03    0.80755E-04   -0.20644E-03  7408   0.323E-01    0.403E-01
DAV:   7    -0.547850660219E+03    0.62183E-04   -0.56664E-04  7296   0.185E-01    0.144E-01
DAV:   8    -0.547850621362E+03    0.38857E-04   -0.24500E-04  6664   0.133E-01    0.337E-02
DAV:   9    -0.547850619517E+03    0.18449E-05   -0.61531E-05  4344   0.608E-02
   1 F= -.54785062E+03 E0= -.54785062E+03  d E =-.463336E-11
```

Its density was then held while many empty bands were found on other meshes. ε₂ is the sum of the squared dipoles of all the vertical transitions at each energy, integrated by tetrahedra, and ε₁ follows from it by the Kramers–Kronig relation. This treats electrons and holes as independent, so it has no excitons, no local fields and no transitions that need a phonon. These are the optical run's main settings.

```
ENCUT = 600
NBANDS = 355
ISMEAR = -5
SIGMA = 0.03
METAGGA = R2SCAN
LUSE_VDW = True
BPARAM = 11.95
CPARAM = 0.0093
ICHARG = 11
LOPTICS = True
OMEGAMAX = 120
NEDOS = 12001
CSHIFT = 1e-06
```

#### Convergence

On the 3×3×1 mesh VASP's real part begins with the static tensor:

```
  frequency dependent      REAL DIELECTRIC FUNCTION (independent particle, no local field effects) density-density
     E(ev)        X           Y           Z          XY          YZ          ZX
    0.000000    3.932970    3.769124    3.784159   -0.026848    0.058721    0.043581
```

On the 4×4×2 mesh VASP's real part begins with the static tensor:

```
  frequency dependent      REAL DIELECTRIC FUNCTION (independent particle, no local field effects) density-density
     E(ev)        X           Y           Z          XY          YZ          ZX
    0.000000    3.881766    3.716128    3.734620   -0.034186    0.049518    0.035149
```

| Mesh | Distinct points | Bands | Complete to (eV) | Least direct gap (eV) | ε₁(0) along x | Along y | Along z | Mean |
| --- | --- | --- | --- | --- | --- | --- | --- | --- |
| 3×3×1 | 5 | 360 | 25.66 | 3.841 | 3.933 | 3.769 | 3.784 | 3.829 |
| 4×4×2 | 20 | 368 | 26.12 | 3.805 | 3.882 | 3.716 | 3.735 | 3.777 |

A run is complete up to its top band's lowest level, measured from the valence top. VASP rounds the number of bands up to suit its processors, so two meshes can have unlike numbers. The finer mesh is the one used from here on. As a check, the static limit was also summed directly from the dipoles at the mesh's points, as ε = 1 + (8π e²/V) Σ w r²/ΔE, where r² is the squared dipole as a mean over x, y and z, with e² = 14.400 eV Å, V = 665.05 Å³ and w each point's weight with its spins. That gives 3.776, against 3.777 from VASP. Up to 23 eV, where both runs are complete, this sum is 3.617 on the coarser mesh and 3.617 on the finer. The table shows how this sum and the oscillator strengths build up with the transitions' energy.

| Up to (eV) | ε₁(0) so far | Electrons' worth of strength |
| --- | --- | --- |
| 4 | 1.002 | 0.01 |
| 5 | 1.234 | 2.54 |
| 6 | 1.776 | 10.29 |
| 7 | 2.051 | 15.94 |
| 8 | 2.414 | 25.79 |
| 9 | 2.744 | 37.25 |
| 10 | 2.964 | 46.79 |
| 11 | 3.114 | 54.66 |
| 12 | 3.201 | 60.18 |
| 14 | 3.314 | 69.37 |
| 16 | 3.399 | 78.55 |
| 18 | 3.469 | 88.30 |
| 20 | 3.530 | 98.91 |
| 22 | 3.589 | 111.44 |
| 24 | 3.652 | 127.63 |
| 26 | 3.705 | 143.34 |
| 28 | 3.728 | 151.20 |
| 30 | 3.737 | 154.84 |
| all | 3.776 | 186.42 |

A complete set of bands would give about the cell's 324 electrons, so 138 are missing, all in transitions above 26.12 eV. One electron's strength at the energy ΔE adds (4π e² ħ²/mV)/ΔE² = 2.07 eV²/ΔE² to the static permittivity. So the permittivity here is too low, by at most 138 × 2.07/26.12² = 0.42, and by less as far as those transitions lie higher.

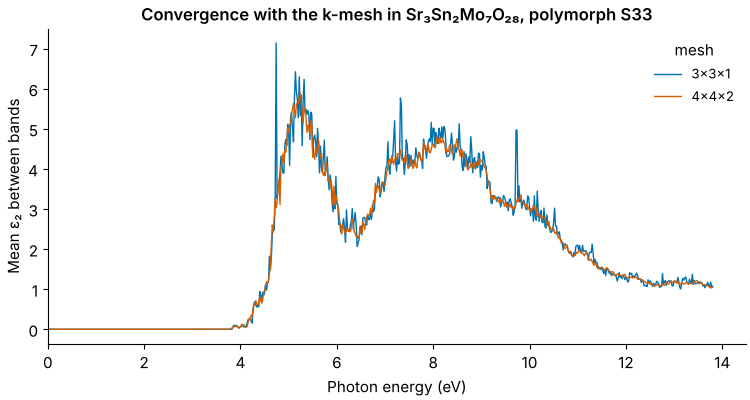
The mean ε₂ of transitions between bands on each k-mesh, as calculated, with no shift and no further smoothing.

#### The gap

The band edges were sought on the finer mesh and in a further run at the held density, at Γ and at the band edges' own points. These are VASP's levels in eV round the gap, where the edges and the least direct gap lie.

```
 k-point     2 :       0.0000    0.5000    0.0000
  band No.  band energies     occupation
    161       0.5119      2.00000
    162       0.7694      2.00000
    163       4.5769      0.00000
    164       4.6658      0.00000
 k-point     3 :       0.5000    0.0000    0.5000
  band No.  band energies     occupation
    161       0.4584      2.00000
    162       0.7389      2.00000
    163       4.5602      0.00000
    164       4.7652      0.00000
 k-point     1 :       0.0000    0.5000    0.5000
  band No.  band energies     occupation
    161       0.5099      2.00000
    162       0.7687      2.00000
    163       4.5742      0.00000
    164       4.6749      0.00000
```

So r²SCAN+rVV10 has the valence top at (0, 0.5, 0) and the conduction bottom at (0.5, 0, 0.5), and its gap is 4.5602 − 0.7694 = 3.791 eV. The least direct gap is 3.805 eV, at (0, 0.5, 0.5).

A semilocal functional tends to make gaps too narrow, so the levels were calculated again in the hybrid HSE06. A gap needs fewer k-points than a spectrum does. It was run at 500 eV on a 2×2×1 mesh, with the band edges' own points added at no weight where the mesh lacks them. r²SCAN was run first with the same settings and no rVV10, to give the starting orbitals and a gap to compare with.

```
 k-point     3 :       0.0000    0.5000    0.0000
  band No.  band energies     occupation
    161       0.5244      2.00000
    162       0.7819      2.00000
    163       4.5954      0.00000
    164       4.6827      0.00000
 k-point     5 :       0.5000    0.0000    0.5000
  band No.  band energies     occupation
    161       0.4717      2.00000
    162       0.7513      2.00000
    163       4.5778      0.00000
    164       4.7831      0.00000
```

Its gap is 4.5778 − 0.7819 = 3.796 eV, and its least direct gap among these few points 3.813 eV. The hybrid then took these settings and cycles.

```
ENCUT = 500
NBANDS = 192
GGA = PE
LHFCALC = True
HFSCREEN = 0.20787
PRECFOCK = Fast
```

```
       N       E                     dE             d eps       ncg     rms          rms(c)
DAV:   1    -0.405941799397E+03   -0.40594E+03   -0.55419E+00  3168   0.152E+01    0.572E+00
DAV:   2    -0.405951160856E+03   -0.93615E-02   -0.41048E-01  3696   0.433E+00    0.590E+00
DAV:   3    -0.405930657412E+03    0.20503E-01   -0.70386E-02  3840   0.139E+00    0.517E+00
DAV:   4    -0.405929588501E+03    0.10689E-02   -0.15110E-02  3424   0.648E-01    0.407E+00
DAV:   5    -0.405927253993E+03    0.23345E-02   -0.38159E-03  2112   0.457E-01    0.308E+00
DAV:   6    -0.405926688923E+03    0.56507E-03   -0.20116E-03  1584   0.318E-01    0.233E+00
DAV:   7    -0.405926516206E+03    0.17272E-03   -0.94897E-04  1376   0.341E-01
   1 F= -.40592652E+03 E0= -.40592652E+03  d E =-.474514E-17
```

These are its levels at every point that was run.

```
 k-point     1 :       0.0000    0.0000    0.0000
  band No.  band energies     occupation
    161      -0.1241      2.00000
    162      -0.0684      2.00000
    163       4.9481      0.00000
    164       5.0306      0.00000
 k-point     2 :       0.5000    0.0000    0.0000
  band No.  band energies     occupation
    161      -0.2648      2.00000
    162       0.0195      2.00000
    163       4.9397      0.00000
    164       5.1073      0.00000
 k-point     3 :       0.0000    0.5000    0.0000
  band No.  band energies     occupation
    161      -0.2105      2.00000
    162       0.0561      2.00000
    163       4.9435      0.00000
    164       5.0197      0.00000
 k-point     4 :       0.5000    0.5000    0.0000
  band No.  band energies     occupation
    161      -0.0865      2.00000
    162       0.0348      2.00000
    163       5.0091      0.00000
    164       5.1670      0.00000
 k-point     5 :       0.5000    0.0000    0.5000
  band No.  band energies     occupation
    161      -0.2687      2.00000
    162       0.0231      2.00000
    163       4.9203      0.00000
    164       5.1277      0.00000
```

The valence top lies at (0, 0.5, 0) and the conduction bottom at (0.5, 0, 0.5), so the gap is 4.9203 − 0.0561 = 4.864 eV. Among these points the least direct gap is 4.887 eV, at (0, 0.5, 0). At the same settings the hybrid thus changes the gap by +1.068 eV. Those settings, with no rVV10, a lower cutoff and fewer points, take the gap from r²SCAN+rVV10's 3.791 to 3.796 eV, which no error bar here covers. Against the gap of the spectrum's own bands, HSE06's lies 4.8642 − 3.7908 = 1.0734 eV higher. Moving all their empty levels up by that puts their least direct gap at 3.805 + 1.073 = 4.88 eV.

For an error bar both were run again on a 1×1×1 mesh. First r²SCAN, then HSE06:

```
 k-point     2 :       0.0000    0.5000    0.0000
  band No.  band energies     occupation
    161       0.5338      2.00000
    162       0.7852      2.00000
    163       4.5951      0.00000
    164       4.6787      0.00000
 k-point     3 :       0.5000    0.0000    0.5000
  band No.  band energies     occupation
    161       0.4768      2.00000
    162       0.7582      2.00000
    163       4.5796      0.00000
    164       4.7844      0.00000
```

```
 k-point     2 :       0.0000    0.5000    0.0000
  band No.  band energies     occupation
    161      -0.2025      2.00000
    162       0.0552      2.00000
    163       4.9323      0.00000
    164       5.0098      0.00000
 k-point     3 :       0.5000    0.0000    0.5000
  band No.  band energies     occupation
    161      -0.2466      2.00000
    162       0.0510      2.00000
    163       4.9120      0.00000
    164       5.1241      0.00000
```

Here the gaps are 4.5796 − 0.7852 = 3.794 eV and 4.9120 − 0.0552 = 4.857 eV, so the hybrid's change is +1.062 eV. HSE06's gaps on the two meshes differ by |4.8642 − 4.8568| = 0.0074 eV.

Heavy atoms' orbitals make up part of the band edges, so r²SCAN was also run with spinors and spin–orbit coupling, self-consistently on a 2×2×1 mesh with the band edges' own points added. Without the coupling it gave edges that are already printed above. These are the edges with it, where each level holds one electron.

```
 k-point     3 :       0.0000    0.5000    0.0000
  band No.  band energies     occupation
    321       0.5226      1.00000
    322       0.5226      1.00000
    323       0.7785      1.00000
    324       0.7785      1.00000
    325       4.5905      0.00000
    326       4.5905      0.00000
    327       4.6779      0.00000
    328       4.6779      0.00000
 k-point     5 :       0.5000    0.0000    0.5000
  band No.  band energies     occupation
    321       0.4710      1.00000
    322       0.4710      1.00000
    323       0.7479      1.00000
    324       0.7479      1.00000
    325       4.5739      0.00000
    326       4.5740      0.00000
    327       4.7781      0.00000
    328       4.7787      0.00000
```

The gap goes from 4.5778 − 0.7819 = 3.796 eV to 4.5739 − 0.7785 = 3.795 eV, a change of -0.001 eV. Added to HSE06's gap, that gives 4.86 eV. The spectrum below leaves the coupling out.

#### Which transitions are allowed

A transition's oscillator strength along an axis is f = ΔE |r|² / (ħ²/2m), with r the dipole between its two states, read from VASP's file WAVEDER. It is added up over degenerate levels, for one spin. ħ²/2m is 3.810 eV Å². Here and below, physical constants are CODATA's. V1 is the highest filled band and C1 the lowest empty one. Here a transition counts as allowed if f reaches 0.05 along some axis, as forbidden if it stays under 0.001, and as weak in between. These are the lowest at the points of the further run, among those from at most the 11 highest filled bands to at most the 7 lowest empty ones, with r²SCAN+rVV10's own energies.

At (0, 0.5, 0.5):

| ΔE (eV) | From | To | r² along x, y, z (Å²) | f along x | f along y | f along z | Kind |
| --- | --- | --- | --- | --- | --- | --- | --- |
| 3.806 | V1 (O p 97%) | C1 (Mo d 60% and O p 23%) | 0.0086, 0.0081, 0.0087 | 0.0086 | 0.0081 | 0.0087 | weak |
| 3.906 | V1 (O p 97%) | C2 (Mo d 57% and O p 26%) | 0.0035, 0.0004, 0.0026 | 0.0036 | 0.0004 | 0.0027 | weak |
| 4.064 | V2 (O p 95%) | C1 (Mo d 60% and O p 23%) | 0.0221, 0.0007, 0.0248 | 0.0235 | 0.0007 | 0.0265 | weak |
| 4.154 | V1 (O p 97%) | C3 (Mo d 63% and O p 29%) | 0.0092, 0.0000, 0.0001 | 0.0100 | 0.0000 | 0.0001 | weak |
| 4.158 | V3 (O p 96%) | C1 (Mo d 60% and O p 23%) | 0.0038, 0.0022, 0.0016 | 0.0042 | 0.0024 | 0.0018 | weak |
| 4.165 | V2 (O p 95%) | C2 (Mo d 57% and O p 26%) | 0.0144, 0.0021, 0.0030 | 0.0158 | 0.0023 | 0.0033 | weak |
| 4.223 | V1 (O p 97%) | C4 (Mo d 67% and O p 27%) | 0.0068, 0.0000, 0.0001 | 0.0076 | 0.0000 | 0.0001 | weak |
| 4.226 | V4 (O p 95%) | C1 (Mo d 60% and O p 23%) | 0.0127, 0.0000, 0.0000 | 0.0141 | 0.0000 | 0.0000 | weak |
| 4.258 | V3 (O p 96%) | C2 (Mo d 57% and O p 26%) | 0.0055, 0.0019, 0.0026 | 0.0061 | 0.0021 | 0.0029 | weak |
| 4.268 | V5 (O p 95%) | C1 (Mo d 60% and O p 23%) | 0.0034, 0.0022, 0.0065 | 0.0038 | 0.0025 | 0.0073 | weak |
| 4.280 | V1 (O p 97%) | C5 (Mo d 66% and O p 28%) | 0.0038, 0.0004, 0.0002 | 0.0043 | 0.0004 | 0.0002 | weak |
| 4.314 | V6 (O p 95%) | C1 (Mo d 60% and O p 23%) | 0.0038, 0.0020, 0.0000 | 0.0043 | 0.0022 | 0.0000 | weak |

At (0, 0.5, 0):

| ΔE (eV) | From | To | r² along x, y, z (Å²) | f along x | f along y | f along z | Kind |
| --- | --- | --- | --- | --- | --- | --- | --- |
| 3.808 | V1 (O p 97%) | C1 (Mo d 61% and O p 23%) | 0.0036, 0.0027, 0.0031 | 0.0036 | 0.0027 | 0.0031 | weak |
| 3.896 | V1 (O p 97%) | C2 (Mo d 56%, O p 25% and Sn s 10%) | 0.0128, 0.0055, 0.0071 | 0.0131 | 0.0056 | 0.0073 | weak |
| 4.065 | V2 (O p 94%) | C1 (Mo d 61% and O p 23%) | 0.0059, 0.0016, 0.0022 | 0.0063 | 0.0017 | 0.0023 | weak |
| 4.154 | V1 (O p 97%) | C3 (Mo d 63% and O p 29%) | 0.0081, 0.0003, 0.0001 | 0.0089 | 0.0003 | 0.0001 | weak |
| 4.154 | V2 (O p 94%) | C2 (Mo d 56%, O p 25% and Sn s 10%) | 0.0346, 0.0009, 0.0398 | 0.0377 | 0.0010 | 0.0433 | weak |
| 4.165 | V3 (O p 96%) | C1 (Mo d 61% and O p 23%) | 0.0003, 0.0015, 0.0028 | 0.0003 | 0.0016 | 0.0030 | weak |
| 4.218 | V1 (O p 97%) | C4 (Mo d 67% and O p 27%) | 0.0032, 0.0002, 0.0013 | 0.0035 | 0.0002 | 0.0014 | weak |
| 4.238 | V4 (O p 95%) | C1 (Mo d 61% and O p 23%) | 0.0065, 0.0003, 0.0004 | 0.0073 | 0.0003 | 0.0004 | weak |
| 4.254 | V3 (O p 96%) | C2 (Mo d 56%, O p 25% and Sn s 10%) | 0.0022, 0.0026, 0.0024 | 0.0025 | 0.0029 | 0.0027 | weak |
| 4.273 | V5 (O p 95%) | C1 (Mo d 61% and O p 23%) | 0.0049, 0.0199, 0.0044 | 0.0054 | 0.0224 | 0.0049 | weak |
| 4.277 | V1 (O p 97%) | C5 (Mo d 66% and O p 28%) | 0.0134, 0.0002, 0.0005 | 0.0150 | 0.0003 | 0.0005 | weak |
| 4.301 | V6 (O p 95%) | C1 (Mo d 61% and O p 23%) | 0.0149, 0.0002, 0.0000 | 0.0168 | 0.0002 | 0.0001 | weak |

At (0.5, 0, 0.5):

| ΔE (eV) | From | To | r² along x, y, z (Å²) | f along x | f along y | f along z | Kind |
| --- | --- | --- | --- | --- | --- | --- | --- |
| 3.821 | V1 (O p 97%) | C1 (Mo d 59% and O p 25%) | 0.0001, 0.0007, 0.0000 | 0.0001 | 0.0007 | 0.0000 | forbidden |
| 4.026 | V1 (O p 97%) | C2 (Mo d 57% and O p 27%) | 0.0018, 0.0038, 0.0071 | 0.0019 | 0.0040 | 0.0075 | weak |
| 4.102 | V2 (O p 95%) | C1 (Mo d 59% and O p 25%) | 0.0056, 0.0001, 0.0001 | 0.0061 | 0.0001 | 0.0001 | weak |
| 4.159 | V3 (O p 95%) | C1 (Mo d 59% and O p 25%) | 0.0042, 0.0005, 0.0010 | 0.0046 | 0.0005 | 0.0011 | weak |
| 4.193 | V4 (O p 95%) | C1 (Mo d 59% and O p 25%) | 0.0020, 0.0018, 0.0077 | 0.0022 | 0.0020 | 0.0085 | weak |
| 4.248 | V1 (O p 97%) | C3 (Mo d 66% and O p 28%) | 0.0060, 0.0001, 0.0024 | 0.0067 | 0.0001 | 0.0027 | weak |
| 4.250 | V5 (O p 95%) | C1 (Mo d 59% and O p 25%) | 0.0289, 0.0205, 0.0101 | 0.0323 | 0.0228 | 0.0112 | weak |
| 4.273 | V6 (O p 95%) | C1 (Mo d 59% and O p 25%) | 0.0018, 0.0056, 0.0104 | 0.0020 | 0.0063 | 0.0116 | weak |
| 4.299 | V7 (O p 94%) | C1 (Mo d 59% and O p 25%) | 0.0019, 0.0000, 0.0033 | 0.0021 | 0.0000 | 0.0037 | weak |
| 4.307 | V2 (O p 95%) | C2 (Mo d 57% and O p 27%) | 0.0032, 0.0008, 0.0159 | 0.0036 | 0.0009 | 0.0180 | weak |
| 4.320 | V1 (O p 97%) | C4 (Mo d 67% and O p 27%) | 0.0000, 0.0006, 0.0038 | 0.0000 | 0.0007 | 0.0043 | weak |
| 4.364 | V1 (O p 97%) | C5 (Mo d 66% and O p 29%) | 0.0001, 0.0004, 0.0008 | 0.0001 | 0.0005 | 0.0009 | forbidden |

At Γ:

| ΔE (eV) | From | To | r² along x, y, z (Å²) | f along x | f along y | f along z | Kind |
| --- | --- | --- | --- | --- | --- | --- | --- |
| 3.939 | V1 (O p 96%) | C1 (Mo d 60% and O p 26%) | 0.0112, 0.0001, 0.0080 | 0.0116 | 0.0001 | 0.0083 | weak |
| 4.000 | V2 (O p 96%) | C1 (Mo d 60% and O p 26%) | 0.0045, 0.0002, 0.0014 | 0.0047 | 0.0002 | 0.0014 | weak |
| 4.012 | V1 (O p 96%) | C2 (Mo d 58% and O p 30%) | 0.0000, 0.0006, 0.0043 | 0.0000 | 0.0006 | 0.0045 | weak |
| 4.072 | V2 (O p 96%) | C2 (Mo d 58% and O p 30%) | 0.0019, 0.0009, 0.0030 | 0.0021 | 0.0009 | 0.0032 | weak |
| 4.223 | V3 (O p 95%) | C1 (Mo d 60% and O p 26%) | 0.0015, 0.0197, 0.0262 | 0.0017 | 0.0219 | 0.0290 | weak |
| 4.247 | V1 (O p 96%) | C3 (Mo d 66% and O p 26%) | 0.0049, 0.0007, 0.0015 | 0.0054 | 0.0008 | 0.0017 | weak |
| 4.248 | V4 (O p 95%) | C1 (Mo d 60% and O p 26%) | 0.0009, 0.0144, 0.0078 | 0.0010 | 0.0161 | 0.0087 | weak |
| 4.289 | V5 (O p 95%) | C1 (Mo d 60% and O p 26%) | 0.0202, 0.0008, 0.0457 | 0.0228 | 0.0008 | 0.0514 | allowed |
| 4.296 | V3 (O p 95%) | C2 (Mo d 58% and O p 30%) | 0.0000, 0.0014, 0.0126 | 0.0000 | 0.0016 | 0.0142 | weak |
| 4.307 | V2 (O p 96%) | C3 (Mo d 66% and O p 26%) | 0.0087, 0.0008, 0.0009 | 0.0099 | 0.0009 | 0.0010 | weak |
| 4.321 | V4 (O p 95%) | C2 (Mo d 58% and O p 30%) | 0.0377, 0.0044, 0.0089 | 0.0428 | 0.0050 | 0.0101 | weak |
| 4.329 | V1 (O p 96%) | C4 (Mo d 65% and O p 27%) | 0.0029, 0.0003, 0.0002 | 0.0033 | 0.0003 | 0.0002 | weak |

The lowest transition, at (0, 0.5, 0.5), goes from O p 97% to Mo d 60% and O p 23%. It is weak, with f = 0.009 along z. The lowest allowed one at the points listed lies 0.483 eV higher, at Γ.

#### The spectrum

These are rows of VASP's imaginary part, every 0.1 eV and then every 0.5, on the 4×4×2 mesh, from just under the gap, before any shift.

```
  frequency dependent IMAGINARY DIELECTRIC FUNCTION (independent particle, no local field effects) density-density
     E(ev)      X         Y         Z        XY        YZ        ZX
    3.600000    0.000000    0.000000    0.000000    0.000000    0.000000    0.000000
    3.700000    0.000000    0.000000    0.000000    0.000000    0.000000    0.000000
    3.800000    0.000000    0.000000    0.000000    0.000000    0.000000    0.000000
    3.900000    0.133040    0.016412    0.034808    0.026612    0.010739    0.055245
    4.000000    0.079071    0.022713    0.052513    0.021660    0.021251    0.049997
    4.100000    0.097031    0.021984    0.068888   -0.002982   -0.000752    0.070610
    4.200000    0.372418    0.085825    0.232385    0.017761    0.019942    0.177930
    4.300000    0.715353    0.314955    0.887247   -0.041535    0.119999    0.478910
    4.400000    0.883743    0.422149    1.105301    0.045346    0.028179    0.236954
    4.500000    1.297052    0.749184    0.880114    0.291338   -0.030022    0.072404
    4.600000    1.689335    1.093587    1.321690   -0.151726    0.031678    0.140436
    4.700000    4.398833    1.758359    2.065365   -0.117480    0.194688   -0.024843
    4.800000    4.409363    3.461116    3.596331    0.496967    0.304633    0.180562
    4.900000    4.334820    3.643815    4.033198    0.180477    0.117919    0.521495
    5.000000    4.799487    4.406887    4.955020    0.385815   -0.370087    0.772858
    5.100000    5.958330    6.030336    4.743344   -0.496578   -0.002930    0.380578
    5.200000    5.400921    6.567166    4.760348   -1.119600    0.332214    0.437322
    5.300000    5.237218    5.046524    4.961614   -0.963117    0.511299    0.038124
    5.400000    5.313797    5.376033    5.234297   -0.392913    0.572111   -0.296322
    5.500000    3.787726    4.185125    4.086048   -0.418683    0.606730   -0.764054
    5.600000    3.889157    4.679849    4.346749   -0.529745    0.824518   -0.818136
    5.700000    3.328775    3.940842    3.924888   -0.429160    0.311548   -0.564081
    5.800000    3.537067    3.756127    4.881882   -0.174783    0.358241   -0.507075
    5.900000    3.595352    3.472221    3.756449   -0.032192    0.045671   -0.792671
    6.000000    2.984100    3.164558    3.193861    0.120507    0.075001   -0.367787
    6.100000    2.292778    2.504930    2.154349    0.054536   -0.060358   -0.174872
    6.200000    2.463581    2.486005    2.367534    0.326379    0.010280   -0.089788
    6.300000    2.427029    2.480981    2.659246    0.330371   -0.097479   -0.465837
    6.400000    2.319040    2.509122    2.183815    0.411462   -0.174313    0.020042
    6.500000    2.436794    2.065872    2.620186    0.143431   -0.242534    0.085507
    6.600000    2.848408    2.327941    2.919915    0.114807   -0.205637    0.177427
    6.700000    3.156485    2.792783    3.315395    0.060559   -0.426027    0.352025
    6.800000    4.008193    3.518611    3.413298   -0.083570   -0.442146    0.410275
    6.900000    3.451832    3.109828    3.446044    0.027731   -0.383350    0.587410
    7.000000    3.723801    3.421334    3.538677   -0.026285   -0.166201    0.725844
    7.100000    4.621323    3.917432    4.215345   -0.007487   -0.056533    0.939489
    7.200000    5.155190    3.553207    3.964050   -0.159320   -0.039946    0.711131
    7.300000    5.188014    3.815541    3.914430   -0.258801   -0.200533    0.503872
    7.400000    4.519403    3.608236    4.228825   -0.078645   -0.082923    0.320379
    7.500000    4.029916    3.855938    4.231296    0.095316    0.123614    0.344536
    7.600000    4.257605    3.832840    3.960896    0.107399   -0.159825   -0.013811
    7.700000    5.212685    3.958342    4.065965    0.130377    0.061979   -0.276137
    7.800000    5.425638    4.384479    4.129973   -0.280921   -0.078708    0.136104
    7.900000    5.221735    4.560648    4.148750   -0.263121   -0.129931   -0.082948
    8.000000    5.041110    4.583898    4.357806   -0.049625   -0.325136    0.039039
    8.100000    4.901122    4.672009    4.370399    0.045338   -0.137022    0.110758
    8.200000    5.354651    4.436063    4.573740    0.119520   -0.032109    0.214967
    8.300000    4.942554    4.339587    3.954410    0.248616    0.085747    0.016962
    8.400000    4.671369    4.224576    4.168921    0.434628   -0.010114    0.043919
    8.500000    4.951746    4.556715    4.903052    0.691727   -0.250206    0.054757
    8.600000    4.245665    4.317922    4.853109    0.185578   -0.569127   -0.253961
    8.700000    4.481019    3.776291    3.946744    0.089090   -0.217022    0.043997
    8.800000    4.049882    4.111015    3.881811    0.135080    0.355904   -0.182011
    8.900000    4.485205    4.060623    3.977182   -0.446057    0.622113   -0.138314
    9.000000    4.308397    4.014537    4.191973   -0.488111    0.508894   -0.356839
    9.100000    4.027465    3.890629    3.917896   -0.277575    0.618918   -0.179751
    9.200000    3.227552    3.249453    3.356048   -0.180837    0.247508    0.002409
    9.300000    3.026393    3.381848    3.282407   -0.164152    0.243465    0.084834
    9.400000    3.179409    3.541875    3.191967   -0.106695    0.121994    0.012652
    9.500000    3.238968    3.355509    2.963951   -0.232359    0.186893    0.157921
    9.600000    3.000459    3.143073    3.389988   -0.064238    0.252454   -0.002557
    9.700000    2.756289    3.175655    3.053796   -0.149859    0.165179   -0.078106
    9.800000    2.891373    3.394313    3.517525   -0.026501   -0.156914   -0.019672
    9.900000    2.823344    3.409651    3.207823    0.013246   -0.155064    0.079856
   10.000000    2.678289    3.148439    3.004659   -0.088141   -0.214396   -0.000789
   10.100000    2.690422    3.165897    3.090099   -0.050571    0.052255    0.094644
   10.200000    2.804093    2.907045    3.037322    0.069839    0.168111    0.253983
   10.300000    2.765735    2.759126    2.690611   -0.065157    0.056232    0.310353
   10.400000    2.529141    2.534370    2.506768   -0.065704    0.141824    0.107310
   10.500000    2.510334    2.371540    2.626699   -0.123371    0.206049    0.137757
   10.600000    2.495452    1.862027    2.399497   -0.092516    0.108883   -0.020606
   10.700000    2.471625    1.838426    2.207896    0.042600    0.010551   -0.087630
   10.800000    2.260087    1.654030    1.912725   -0.071436    0.008716   -0.161300
   10.900000    2.000772    1.741800    1.727114   -0.107914   -0.028075   -0.157789
   11.000000    1.933011    1.897144    1.862401   -0.283650    0.066148   -0.220253
   11.100000    1.968420    2.051704    1.743730   -0.232447    0.162774   -0.190194
   11.200000    1.873209    1.939303    1.794725   -0.070605    0.171081   -0.211861
   11.300000    1.731701    1.693787    1.631395   -0.074593    0.062991   -0.132174
   11.400000    1.595989    1.590781    1.430485   -0.105876    0.068269   -0.135582
   11.500000    1.556955    1.502449    1.447965   -0.057711   -0.020984   -0.095595
   11.600000    1.489344    1.577356    1.552487    0.012580   -0.004412   -0.098515
   11.700000    1.405009    1.424817    1.409594    0.030319   -0.076654   -0.091287
   11.800000    1.290138    1.396069    1.346584   -0.020762   -0.037656   -0.102100
   11.900000    1.384249    1.364947    1.300318   -0.075958   -0.018414   -0.142167
   12.000000    1.328149    1.275377    1.362453   -0.064561    0.041903   -0.038744
   12.100000    1.347122    1.302614    1.245118   -0.090415    0.019698   -0.087078
   12.200000    1.321211    1.311499    1.253761   -0.022737    0.003150   -0.053351
   12.300000    1.295102    1.235784    1.228869   -0.039708    0.024680   -0.075964
   12.400000    1.205264    1.152744    1.174673    0.008004    0.027124   -0.088750
   12.500000    1.154150    1.192910    1.053926   -0.001336   -0.025095   -0.052381
   12.600000    1.123708    1.078433    0.990883   -0.002035    0.011826   -0.030464
   12.700000    1.096234    1.066040    1.076937   -0.010960    0.013295   -0.052820
   12.800000    1.124395    1.098033    1.052363    0.011292    0.069205   -0.012080
   12.900000    1.223518    1.128409    1.059525   -0.035996    0.032733   -0.043203
   13.000000    1.308767    1.177809    1.217250    0.030523    0.024087   -0.090299
   13.100000    1.253074    1.113524    1.163890   -0.022102    0.046637    0.010611
   13.200000    1.128380    1.123678    1.104337   -0.017858    0.042403   -0.024822
   13.300000    1.133658    1.092337    1.094523   -0.018844    0.048145   -0.019021
   13.400000    1.097400    1.124562    1.119187    0.007883    0.039638   -0.063203
   13.500000    1.110721    1.155700    1.278669    0.014447    0.039868   -0.103687
   13.600000    1.047261    1.163097    1.082188    0.046134    0.004103   -0.061496
   13.700000    1.029786    1.097998    1.110522   -0.016456    0.005227   -0.049098
   13.800000    1.015145    1.070624    1.051107   -0.027917    0.039001   -0.049255
   14.000000    0.977171    1.090594    1.034867   -0.010374    0.025603   -0.017035
   14.500000    0.993511    0.981372    0.990474   -0.002254    0.040473    0.015226
   15.000000    0.943280    0.985670    0.955708   -0.039093    0.047695    0.025458
   15.500000    0.994667    0.982951    1.031980   -0.012976    0.024565    0.010871
   16.000000    0.997979    0.996873    1.023417    0.071338    0.024086    0.051339
   16.500000    0.940948    0.934793    0.962198    0.042583    0.033249    0.011196
   17.000000    0.878985    0.944615    0.898027    0.034462   -0.013750   -0.001780
   17.500000    0.903577    0.931524    0.880630    0.002534   -0.017438    0.022898
   18.000000    0.976669    0.898957    0.918667    0.025031   -0.018112    0.010410
   18.500000    0.973427    0.957791    0.975620    0.023570   -0.038918   -0.008762
   19.000000    0.914843    0.960137    0.926535   -0.002856   -0.003916   -0.000517
   19.500000    0.817684    0.848125    0.895850   -0.004465   -0.019284    0.016463
   20.000000    0.867044    0.847016    0.908864    0.015782   -0.033712    0.010693
   20.500000    0.856319    0.953420    0.985094   -0.017556    0.000298    0.012662
   21.000000    0.942553    1.094517    1.027781   -0.001115    0.008714    0.054333
   21.500000    1.006634    1.023811    1.092582    0.094675   -0.026019   -0.023388
   22.000000    0.807360    0.870869    0.911362    0.033780   -0.029813   -0.054696
   22.500000    0.996373    1.112645    1.038516   -0.002883   -0.053095   -0.006666
   23.000000    1.129952    1.221053    1.497121   -0.063199   -0.136711    0.076735
   23.500000    1.232733    1.145975    1.609141    0.068838   -0.081568    0.034958
```

Every transition under 30 eV was moved up by the 1.073 eV that brings the gap to HSE06's, with its dipole kept, and ε₁ was found again. That takes the mean static permittivity from 3.78 to 3.45, with principal values from 3.35 to 3.55.

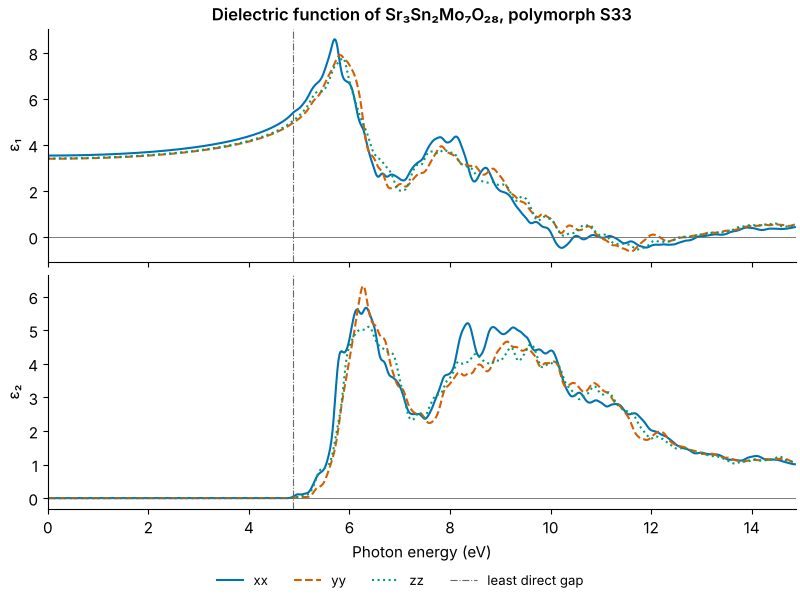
The real (top) and imaginary (bottom) diagonal parts of the dielectric tensor from independent transitions in r²SCAN+rVV10, moved up by 1.07 eV to HSE06's gap, smoothed by 0.05 eV.

The table gives the tensor that results, in the axes above, each value as a mean over 0.02 eV. The complex index is n + ik = √ε, the absorption coefficient is α = 4πk/λ, and the reflectance face on is |(√ε − 1)/(√ε + 1)|². In the table n, k and α are those of the mean of the tensor's diagonal, and R is the mean over its three principal polarisations.

| Energy (eV) | ε₁ xx | ε₁ yy | ε₁ zz | ε₁ xy | ε₁ xz | ε₁ yz | ε₂ xx | ε₂ yy | ε₂ zz | ε₂ xy | ε₂ xz | ε₂ yz | n | k | α (1/µm) | R (%) |
| --- | --- | --- | --- | --- | --- | --- | --- | --- | --- | --- | --- | --- | --- | --- | --- | --- |
| 0.0 | 3.54 | 3.40 | 3.41 | -0.03 | 0.03 | 0.04 | 0.00 | 0.00 | 0.00 | 0.00 | 0.00 | 0.00 | 1.857 | 0.000 | 0.00 | 9.0 |
| 0.5 | 3.54 | 3.40 | 3.42 | -0.03 | 0.03 | 0.04 | 0.00 | 0.00 | 0.00 | 0.00 | 0.00 | 0.00 | 1.859 | 0.000 | 0.00 | 9.0 |
| 1.0 | 3.57 | 3.43 | 3.44 | -0.03 | 0.03 | 0.04 | 0.00 | 0.00 | 0.00 | 0.00 | 0.00 | 0.00 | 1.866 | 0.000 | 0.00 | 9.1 |
| 1.5 | 3.62 | 3.47 | 3.49 | -0.03 | 0.03 | 0.04 | 0.00 | 0.00 | 0.00 | 0.00 | 0.00 | 0.00 | 1.878 | 0.000 | 0.00 | 9.3 |
| 2.0 | 3.69 | 3.53 | 3.55 | -0.03 | 0.03 | 0.05 | 0.00 | 0.00 | 0.00 | 0.00 | 0.00 | 0.00 | 1.895 | 0.000 | 0.00 | 9.6 |
| 2.5 | 3.78 | 3.62 | 3.64 | -0.03 | 0.04 | 0.05 | 0.00 | 0.00 | 0.00 | 0.00 | 0.00 | 0.00 | 1.919 | 0.000 | 0.00 | 9.9 |
| 3.0 | 3.92 | 3.74 | 3.76 | -0.04 | 0.04 | 0.05 | 0.00 | 0.00 | 0.00 | 0.00 | 0.00 | 0.00 | 1.951 | 0.000 | 0.00 | 10.4 |
| 3.5 | 4.10 | 3.91 | 3.93 | -0.04 | 0.05 | 0.06 | 0.00 | 0.00 | 0.00 | 0.00 | 0.00 | 0.00 | 1.996 | 0.000 | 0.00 | 11.0 |
| 3.9 | 4.31 | 4.09 | 4.12 | -0.04 | 0.05 | 0.07 | 0.00 | 0.00 | 0.00 | 0.00 | 0.00 | 0.00 | 2.043 | 0.000 | 0.00 | 11.7 |
| 4.0 | 4.37 | 4.14 | 4.18 | -0.04 | 0.06 | 0.07 | 0.00 | 0.00 | 0.00 | 0.00 | 0.00 | 0.00 | 2.057 | 0.000 | 0.00 | 12.0 |
| 4.1 | 4.44 | 4.20 | 4.24 | -0.04 | 0.06 | 0.07 | 0.00 | 0.00 | 0.00 | 0.00 | 0.00 | 0.00 | 2.072 | 0.000 | 0.00 | 12.2 |
| 4.2 | 4.52 | 4.27 | 4.31 | -0.04 | 0.07 | 0.07 | 0.00 | 0.00 | 0.00 | 0.00 | 0.00 | 0.00 | 2.089 | 0.000 | 0.00 | 12.4 |
| 4.3 | 4.60 | 4.34 | 4.38 | -0.04 | 0.07 | 0.08 | 0.00 | 0.00 | 0.00 | 0.00 | 0.00 | 0.00 | 2.107 | 0.000 | 0.00 | 12.7 |
| 4.4 | 4.69 | 4.42 | 4.46 | -0.04 | 0.08 | 0.08 | 0.00 | 0.00 | 0.00 | 0.00 | 0.00 | 0.00 | 2.127 | 0.000 | 0.00 | 13.0 |
| 4.5 | 4.80 | 4.50 | 4.55 | -0.05 | 0.08 | 0.08 | 0.00 | 0.00 | 0.00 | 0.00 | 0.00 | 0.00 | 2.149 | 0.000 | 0.00 | 13.3 |
| 4.6 | 4.91 | 4.60 | 4.66 | -0.05 | 0.09 | 0.09 | 0.00 | 0.00 | 0.00 | 0.00 | 0.00 | 0.00 | 2.173 | 0.000 | 0.00 | 13.7 |
| 4.7 | 5.05 | 4.71 | 4.77 | -0.05 | 0.11 | 0.09 | 0.00 | 0.00 | 0.00 | 0.00 | 0.00 | 0.00 | 2.201 | 0.000 | 0.00 | 14.1 |
| 4.8 | 5.22 | 4.84 | 4.91 | -0.04 | 0.13 | 0.10 | 0.00 | 0.00 | 0.00 | 0.00 | 0.00 | 0.00 | 2.234 | 0.000 | 0.00 | 14.5 |
| 4.9 | 5.47 | 5.00 | 5.10 | -0.02 | 0.18 | 0.12 | 0.06 | 0.03 | 0.03 | 0.03 | 0.04 | 0.02 | 2.278 | 0.009 | 0.42 | 15.2 |
| 5.0 | 5.54 | 5.14 | 5.26 | -0.07 | 0.15 | 0.11 | 0.15 | 0.02 | 0.05 | 0.03 | 0.07 | 0.02 | 2.305 | 0.016 | 0.81 | 15.6 |
| 5.1 | 5.86 | 5.35 | 5.51 | -0.09 | 0.21 | 0.11 | 0.18 | 0.05 | 0.12 | 0.03 | 0.12 | 0.03 | 2.361 | 0.024 | 1.25 | 16.4 |
| 5.2 | 6.21 | 5.61 | 5.83 | -0.09 | 0.23 | 0.13 | 0.10 | 0.01 | 0.08 | -0.01 | 0.08 | -0.01 | 2.426 | 0.013 | 0.69 | 17.3 |
| 5.3 | 6.58 | 6.01 | 6.19 | -0.16 | 0.21 | 0.12 | 0.44 | 0.20 | 0.38 | -0.07 | 0.21 | 0.00 | 2.503 | 0.069 | 3.68 | 18.4 |
| 5.4 | 6.68 | 6.13 | 6.23 | 0.03 | -0.03 | 0.12 | 0.85 | 0.31 | 0.87 | -0.05 | 0.43 | 0.05 | 2.523 | 0.134 | 7.33 | 18.9 |
| 5.5 | 7.08 | 6.59 | 6.26 | 0.05 | -0.03 | 0.16 | 0.89 | 0.42 | 0.80 | 0.04 | 0.22 | 0.00 | 2.581 | 0.136 | 7.60 | 19.6 |
| 5.6 | 7.78 | 7.10 | 6.81 | -0.21 | -0.03 | 0.24 | 1.51 | 0.88 | 0.98 | 0.19 | 0.12 | 0.00 | 2.697 | 0.209 | 11.83 | 21.3 |
| 5.7 | 9.10 | 7.60 | 7.61 | 0.06 | 0.12 | 0.45 | 2.41 | 1.29 | 1.46 | 0.06 | 0.12 | 0.26 | 2.863 | 0.301 | 17.36 | 23.6 |
| 5.8 | 7.56 | 7.97 | 7.50 | 0.10 | 0.16 | 0.07 | 4.77 | 2.29 | 2.49 | 0.29 | 0.13 | 0.14 | 2.827 | 0.563 | 33.09 | 24.6 |
| 5.9 | 6.88 | 7.71 | 8.06 | -0.44 | 0.50 | 0.18 | 3.98 | 2.78 | 3.52 | 0.15 | 0.22 | 0.40 | 2.814 | 0.609 | 36.41 | 24.6 |
| 6.0 | 6.70 | 7.54 | 6.64 | -0.40 | 0.17 | -0.18 | 4.54 | 4.13 | 4.70 | 0.12 | 0.70 | 0.21 | 2.759 | 0.807 | 49.10 | 25.4 |
| 6.1 | 6.07 | 7.19 | 5.88 | -0.89 | -0.61 | 0.03 | 5.66 | 4.88 | 4.82 | 0.05 | 0.55 | -0.35 | 2.698 | 0.948 | 58.63 | 26.2 |
| 6.2 | 4.65 | 6.10 | 5.36 | -0.66 | -0.28 | 0.46 | 5.45 | 5.74 | 5.03 | -0.49 | 0.58 | 0.21 | 2.549 | 1.061 | 66.64 | 25.7 |
| 6.3 | 4.77 | 4.34 | 4.87 | -0.30 | -0.44 | 0.17 | 5.88 | 6.59 | 5.04 | -1.14 | 0.62 | 0.25 | 2.463 | 1.185 | 75.66 | 26.4 |
| 6.4 | 3.71 | 3.69 | 4.30 | 0.36 | -1.14 | 0.46 | 5.50 | 5.71 | 5.30 | -0.61 | 0.06 | 0.65 | 2.307 | 1.193 | 77.37 | 25.6 |
| 6.5 | 2.98 | 3.55 | 3.52 | 0.08 | -1.11 | 0.13 | 5.18 | 5.13 | 4.57 | -0.28 | -0.63 | 0.51 | 2.161 | 1.148 | 75.65 | 23.7 |
| 6.6 | 2.63 | 3.03 | 3.43 | 0.07 | -0.57 | -0.02 | 3.89 | 4.71 | 4.44 | -0.31 | -0.75 | 0.62 | 2.040 | 1.065 | 71.23 | 21.2 |
| 6.7 | 2.64 | 2.61 | 3.08 | 0.22 | -0.01 | -0.43 | 4.55 | 4.95 | 4.39 | -0.51 | -0.78 | 0.70 | 2.022 | 1.145 | 77.75 | 22.5 |
| 6.8 | 2.80 | 2.12 | 2.83 | 0.41 | 0.19 | -0.30 | 3.49 | 3.82 | 4.28 | -0.31 | -0.65 | 0.47 | 1.902 | 1.015 | 69.96 | 19.6 |
| 6.9 | 2.67 | 2.03 | 2.27 | 0.36 | 0.20 | -0.39 | 3.46 | 3.62 | 4.10 | -0.05 | -0.47 | 0.47 | 1.832 | 1.016 | 71.08 | 19.2 |
| 7.0 | 2.50 | 2.50 | 1.97 | 0.44 | 0.46 | -0.38 | 3.25 | 3.18 | 3.33 | -0.21 | -0.33 | 0.14 | 1.779 | 0.915 | 64.93 | 17.4 |
| 7.1 | 2.39 | 2.15 | 1.85 | 0.48 | 0.49 | -0.50 | 2.90 | 3.29 | 3.00 | 0.16 | -0.18 | -0.06 | 1.712 | 0.895 | 64.39 | 16.6 |
| 7.2 | 2.90 | 2.40 | 2.53 | 0.37 | 0.28 | -0.30 | 2.56 | 2.80 | 2.41 | 0.25 | -0.12 | 0.03 | 1.773 | 0.730 | 53.24 | 13.9 |
| 7.3 | 3.16 | 2.59 | 3.01 | 0.28 | 0.15 | -0.35 | 2.56 | 2.55 | 2.37 | 0.40 | -0.16 | 0.07 | 1.838 | 0.678 | 50.16 | 13.7 |
| 7.4 | 3.34 | 2.79 | 3.04 | 0.09 | 0.51 | -0.37 | 2.66 | 2.65 | 2.90 | 0.41 | -0.41 | -0.02 | 1.892 | 0.723 | 54.20 | 15.1 |
| 7.5 | 3.55 | 2.73 | 3.49 | -0.17 | 0.53 | -0.41 | 2.25 | 2.35 | 2.33 | 0.25 | -0.04 | -0.26 | 1.904 | 0.607 | 46.13 | 13.6 |
| 7.6 | 4.03 | 3.28 | 3.79 | -0.11 | 0.60 | -0.23 | 2.49 | 2.15 | 2.82 | 0.02 | 0.10 | -0.28 | 2.020 | 0.615 | 47.37 | 14.9 |
| 7.7 | 4.28 | 3.57 | 3.72 | -0.09 | 0.51 | -0.19 | 2.90 | 2.30 | 3.24 | 0.21 | 0.16 | -0.21 | 2.078 | 0.678 | 52.88 | 16.3 |
| 7.8 | 4.38 | 3.94 | 3.58 | -0.25 | 0.49 | -0.06 | 3.21 | 2.56 | 2.93 | -0.12 | 0.37 | -0.28 | 2.108 | 0.688 | 54.40 | 16.7 |
| 7.9 | 4.01 | 3.75 | 3.86 | -0.12 | 0.45 | 0.05 | 3.69 | 3.29 | 3.38 | -0.29 | 0.36 | -0.27 | 2.129 | 0.811 | 64.95 | 18.4 |
| 8.0 | 4.16 | 3.77 | 3.66 | 0.00 | 0.31 | 0.09 | 3.80 | 3.38 | 3.56 | 0.06 | 0.56 | -0.22 | 2.136 | 0.838 | 67.93 | 18.8 |
| 8.1 | 4.48 | 3.55 | 3.81 | -0.07 | 0.31 | 0.11 | 3.92 | 3.65 | 3.94 | -0.07 | 0.82 | -0.17 | 2.174 | 0.882 | 72.43 | 19.8 |
| 8.2 | 4.25 | 3.14 | 3.10 | -0.06 | -0.24 | -0.01 | 4.81 | 3.85 | 3.97 | 0.00 | 0.72 | -0.18 | 2.117 | 0.994 | 82.58 | 20.8 |
| 8.3 | 3.55 | 3.18 | 3.08 | -0.15 | -0.31 | 0.06 | 5.08 | 3.56 | 4.17 | -0.20 | 0.71 | 0.03 | 2.080 | 1.026 | 86.35 | 21.0 |
| 8.4 | 2.66 | 2.93 | 3.03 | 0.16 | -0.55 | 0.08 | 5.27 | 3.81 | 4.14 | -0.14 | 0.34 | -0.14 | 2.017 | 1.093 | 93.07 | 21.8 |
| 8.5 | 2.30 | 3.29 | 2.75 | 0.04 | -0.41 | 0.10 | 4.56 | 3.97 | 4.48 | -0.08 | 0.21 | -0.12 | 1.991 | 1.089 | 93.81 | 21.6 |
| 8.6 | 2.90 | 2.91 | 2.44 | 0.12 | -0.61 | 0.01 | 4.23 | 4.04 | 4.29 | 0.09 | 0.13 | 0.14 | 1.969 | 1.063 | 92.66 | 21.0 |
| 8.7 | 3.07 | 2.59 | 2.36 | -0.14 | -0.38 | 0.13 | 4.50 | 3.77 | 4.23 | -0.06 | -0.08 | -0.10 | 1.953 | 1.068 | 94.17 | 20.8 |
| 8.8 | 2.62 | 2.78 | 2.29 | -0.21 | 0.02 | -0.03 | 5.13 | 3.85 | 3.96 | -0.03 | -0.06 | 0.06 | 1.946 | 1.108 | 98.79 | 21.4 |
| 8.9 | 2.08 | 2.87 | 2.40 | 0.04 | -0.23 | 0.01 | 5.08 | 4.34 | 4.17 | -0.27 | 0.15 | -0.01 | 1.950 | 1.161 | 104.77 | 22.5 |
| 9.0 | 1.84 | 2.62 | 2.29 | 0.24 | -0.09 | -0.12 | 4.94 | 4.39 | 3.93 | -0.14 | -0.11 | -0.14 | 1.899 | 1.163 | 106.08 | 22.2 |
| 9.1 | 1.89 | 2.35 | 2.19 | 0.30 | -0.06 | 0.16 | 4.85 | 4.59 | 4.18 | 0.02 | 0.03 | -0.32 | 1.892 | 1.200 | 110.65 | 22.8 |
| 9.2 | 1.82 | 1.82 | 1.98 | 0.25 | -0.08 | 0.31 | 4.98 | 4.52 | 4.57 | 0.02 | 0.20 | -0.03 | 1.861 | 1.260 | 117.47 | 23.9 |
| 9.3 | 1.27 | 1.85 | 1.35 | 0.26 | -0.28 | 0.23 | 5.08 | 4.63 | 4.23 | 0.19 | 0.03 | 0.05 | 1.785 | 1.303 | 122.77 | 24.5 |
| 9.4 | 1.18 | 1.58 | 1.86 | 0.24 | -0.15 | 0.12 | 5.00 | 4.43 | 4.05 | 0.33 | 0.01 | 0.10 | 1.773 | 1.267 | 120.70 | 23.7 |
| 9.5 | 0.96 | 1.56 | 1.72 | 0.10 | -0.30 | -0.03 | 4.79 | 4.49 | 4.32 | 0.53 | -0.15 | -0.10 | 1.756 | 1.291 | 124.28 | 24.2 |
| 9.6 | 0.46 | 1.08 | 1.19 | -0.47 | -0.26 | 0.01 | 4.45 | 4.38 | 4.65 | 0.55 | 0.02 | -0.24 | 1.658 | 1.356 | 131.91 | 25.6 |
| 9.7 | 0.73 | 0.91 | 0.67 | -0.42 | -0.08 | 0.42 | 4.31 | 4.31 | 4.28 | 0.25 | -0.21 | -0.50 | 1.603 | 1.342 | 131.91 | 25.3 |
| 9.8 | 0.51 | 1.01 | 0.74 | -0.40 | -0.20 | 0.80 | 4.42 | 3.69 | 3.84 | 0.04 | 0.05 | -0.03 | 1.551 | 1.285 | 127.67 | 24.6 |
| 9.9 | 0.50 | 0.85 | 0.93 | -0.59 | -0.18 | 0.62 | 4.22 | 4.08 | 4.06 | 0.07 | -0.19 | 0.45 | 1.573 | 1.309 | 131.39 | 25.1 |
| 10.0 | 0.26 | 0.84 | 0.77 | -0.47 | -0.15 | 0.32 | 4.34 | 4.04 | 3.88 | -0.54 | -0.21 | 0.63 | 1.542 | 1.325 | 134.31 | 25.2 |
| 10.1 | -0.29 | 0.57 | 0.45 | -0.06 | 0.03 | 0.24 | 4.25 | 4.06 | 4.19 | -0.39 | -0.32 | 0.60 | 1.485 | 1.402 | 143.49 | 27.1 |
| 10.2 | -0.57 | 0.00 | 0.15 | 0.01 | 0.20 | -0.15 | 3.74 | 3.64 | 3.92 | -0.23 | -0.09 | 0.56 | 1.347 | 1.398 | 144.50 | 27.7 |
| 10.3 | -0.36 | 0.39 | 0.07 | -0.03 | 0.15 | -0.19 | 3.30 | 3.24 | 3.35 | -0.23 | 0.04 | 0.23 | 1.291 | 1.277 | 133.33 | 25.0 |
| 10.4 | -0.18 | 0.50 | 0.15 | 0.07 | 0.01 | -0.30 | 2.95 | 3.46 | 3.25 | -0.15 | 0.04 | 0.16 | 1.300 | 1.239 | 130.56 | 24.0 |
| 10.5 | 0.07 | 0.35 | 0.15 | -0.06 | 0.06 | -0.03 | 3.06 | 3.46 | 3.02 | -0.17 | 0.05 | 0.14 | 1.299 | 1.225 | 130.33 | 23.5 |
| 10.6 | -0.09 | 0.24 | 0.44 | 0.17 | -0.07 | -0.05 | 3.27 | 3.21 | 2.84 | -0.10 | 0.11 | 0.23 | 1.286 | 1.208 | 129.75 | 23.0 |
| 10.7 | -0.10 | 0.46 | 0.37 | -0.06 | -0.08 | -0.22 | 2.94 | 3.13 | 3.08 | -0.20 | 0.02 | 0.24 | 1.285 | 1.186 | 128.60 | 22.6 |
| 10.8 | 0.09 | 0.51 | 0.58 | 0.17 | 0.03 | -0.34 | 2.88 | 3.43 | 3.23 | -0.16 | -0.01 | 0.06 | 1.341 | 1.185 | 129.77 | 22.3 |
| 10.9 | 0.05 | 0.12 | 0.06 | 0.10 | 0.04 | -0.14 | 3.02 | 3.49 | 3.36 | 0.08 | -0.01 | -0.13 | 1.297 | 1.267 | 140.02 | 24.7 |
| 11.0 | 0.03 | -0.07 | 0.07 | 0.04 | 0.02 | -0.02 | 2.85 | 3.28 | 3.03 | 0.05 | 0.08 | -0.12 | 1.237 | 1.234 | 137.53 | 24.2 |
| 11.1 | -0.03 | -0.14 | 0.17 | -0.01 | 0.08 | 0.13 | 2.67 | 3.10 | 3.10 | -0.11 | 0.05 | -0.07 | 1.216 | 1.216 | 136.83 | 23.9 |
| 11.2 | 0.08 | -0.41 | -0.22 | 0.12 | 0.04 | 0.16 | 2.86 | 3.06 | 3.14 | 0.04 | 0.16 | 0.13 | 1.192 | 1.266 | 143.77 | 25.7 |
| 11.3 | -0.01 | -0.32 | -0.38 | -0.09 | -0.06 | -0.09 | 2.78 | 2.78 | 2.84 | 0.02 | 0.20 | 0.06 | 1.135 | 1.236 | 141.53 | 25.4 |
| 11.4 | -0.23 | -0.53 | -0.27 | 0.00 | -0.21 | 0.02 | 2.81 | 2.72 | 2.73 | -0.01 | 0.32 | 0.11 | 1.102 | 1.249 | 144.30 | 26.2 |
| 11.5 | -0.31 | -0.54 | -0.28 | -0.08 | -0.27 | 0.02 | 2.52 | 2.53 | 2.58 | -0.09 | 0.10 | 0.15 | 1.047 | 1.215 | 141.62 | 26.1 |
| 11.6 | -0.17 | -0.67 | -0.37 | -0.04 | -0.31 | -0.10 | 2.49 | 2.23 | 2.47 | -0.16 | 0.05 | 0.16 | 1.007 | 1.191 | 140.06 | 26.3 |
| 11.7 | -0.30 | -0.47 | -0.57 | 0.09 | -0.30 | -0.13 | 2.59 | 1.87 | 2.42 | -0.05 | -0.07 | 0.11 | 0.972 | 1.180 | 139.89 | 26.7 |
| 11.8 | -0.44 | -0.26 | -0.52 | -0.08 | -0.25 | -0.11 | 2.32 | 1.72 | 2.06 | 0.04 | -0.07 | -0.01 | 0.913 | 1.113 | 133.09 | 25.6 |
| 11.9 | -0.50 | -0.08 | -0.42 | -0.08 | -0.23 | -0.08 | 2.20 | 1.69 | 1.93 | -0.06 | -0.18 | -0.03 | 0.904 | 1.074 | 129.56 | 24.5 |
| 12.0 | -0.37 | 0.13 | -0.23 | -0.14 | -0.21 | 0.05 | 2.01 | 1.79 | 1.73 | -0.10 | -0.23 | 0.03 | 0.920 | 1.002 | 121.85 | 22.0 |
| 12.1 | -0.32 | 0.09 | -0.17 | 0.04 | -0.10 | 0.04 | 2.01 | 1.94 | 1.94 | -0.25 | -0.29 | 0.10 | 0.958 | 1.025 | 125.72 | 21.8 |
| 12.2 | -0.36 | -0.06 | -0.17 | 0.14 | -0.06 | -0.03 | 1.85 | 1.98 | 1.75 | -0.20 | -0.16 | 0.14 | 0.914 | 1.017 | 125.73 | 22.2 |
| 12.3 | -0.35 | -0.24 | -0.28 | 0.10 | 0.02 | -0.16 | 1.86 | 1.84 | 1.61 | -0.12 | -0.18 | 0.11 | 0.868 | 1.019 | 127.07 | 23.3 |
| 12.4 | -0.32 | -0.17 | -0.20 | 0.06 | -0.02 | -0.12 | 1.68 | 1.58 | 1.60 | -0.09 | -0.13 | 0.03 | 0.839 | 0.967 | 121.51 | 22.3 |
| 12.5 | -0.32 | -0.10 | -0.04 | 0.14 | 0.03 | -0.17 | 1.54 | 1.57 | 1.44 | -0.08 | -0.14 | 0.02 | 0.828 | 0.916 | 115.99 | 20.9 |
| 12.6 | -0.26 | -0.02 | 0.00 | 0.13 | 0.02 | -0.10 | 1.51 | 1.56 | 1.49 | -0.05 | -0.09 | -0.04 | 0.846 | 0.899 | 114.81 | 19.9 |
| 12.7 | -0.15 | -0.05 | -0.03 | 0.08 | 0.00 | -0.08 | 1.50 | 1.52 | 1.51 | 0.02 | -0.10 | -0.01 | 0.846 | 0.890 | 114.61 | 19.5 |
| 12.8 | -0.13 | 0.04 | 0.02 | 0.03 | 0.03 | -0.03 | 1.40 | 1.45 | 1.45 | -0.01 | -0.06 | -0.04 | 0.840 | 0.855 | 110.88 | 18.4 |
| 12.9 | 0.01 | 0.08 | 0.05 | 0.02 | -0.02 | -0.01 | 1.33 | 1.41 | 1.38 | -0.02 | -0.12 | -0.04 | 0.843 | 0.815 | 106.51 | 17.0 |
| 13.0 | 0.04 | 0.09 | 0.13 | 0.04 | 0.06 | -0.01 | 1.36 | 1.33 | 1.27 | -0.06 | -0.13 | -0.03 | 0.838 | 0.785 | 103.47 | 16.0 |
| 13.1 | 0.04 | 0.17 | 0.07 | 0.04 | 0.03 | -0.03 | 1.29 | 1.28 | 1.29 | -0.04 | -0.06 | 0.01 | 0.831 | 0.773 | 102.58 | 15.8 |
| 13.2 | 0.06 | 0.22 | 0.18 | 0.07 | 0.06 | 0.01 | 1.29 | 1.34 | 1.24 | -0.11 | -0.05 | 0.04 | 0.853 | 0.757 | 101.25 | 14.8 |
| 13.3 | 0.11 | 0.14 | 0.18 | 0.09 | 0.04 | -0.03 | 1.33 | 1.26 | 1.25 | -0.04 | -0.03 | 0.00 | 0.846 | 0.757 | 102.05 | 15.0 |
| 13.4 | 0.09 | 0.22 | 0.17 | 0.10 | 0.02 | -0.04 | 1.24 | 1.22 | 1.21 | -0.03 | -0.08 | -0.01 | 0.835 | 0.734 | 99.68 | 14.5 |
| 13.5 | 0.11 | 0.31 | 0.21 | 0.06 | 0.05 | -0.03 | 1.14 | 1.19 | 1.14 | 0.01 | -0.06 | -0.01 | 0.833 | 0.694 | 94.96 | 13.4 |
| 13.6 | 0.25 | 0.26 | 0.28 | 0.05 | 0.03 | 0.02 | 1.15 | 1.17 | 1.02 | 0.00 | -0.05 | 0.01 | 0.839 | 0.663 | 91.45 | 12.2 |
| 13.7 | 0.27 | 0.35 | 0.42 | 0.06 | 0.02 | 0.00 | 1.14 | 1.13 | 1.03 | 0.00 | -0.04 | 0.01 | 0.866 | 0.634 | 88.10 | 10.9 |
| 13.8 | 0.34 | 0.39 | 0.45 | 0.05 | 0.05 | 0.02 | 1.12 | 1.07 | 1.10 | 0.00 | -0.03 | 0.01 | 0.883 | 0.620 | 86.71 | 10.2 |
| 13.9 | 0.45 | 0.46 | 0.49 | 0.02 | 0.00 | -0.01 | 1.21 | 1.12 | 1.07 | -0.03 | -0.03 | 0.06 | 0.920 | 0.617 | 86.94 | 9.5 |
| 14.0 | 0.39 | 0.48 | 0.57 | 0.07 | 0.03 | -0.02 | 1.24 | 1.15 | 1.15 | -0.03 | -0.04 | 0.03 | 0.938 | 0.631 | 89.59 | 9.7 |
| 14.1 | 0.35 | 0.49 | 0.46 | 0.04 | 0.05 | -0.02 | 1.28 | 1.15 | 1.14 | 0.01 | -0.08 | 0.00 | 0.921 | 0.646 | 92.25 | 10.3 |
| 14.2 | 0.28 | 0.52 | 0.52 | 0.05 | 0.03 | 0.00 | 1.19 | 1.08 | 1.08 | -0.02 | 0.01 | 0.05 | 0.905 | 0.617 | 88.86 | 9.8 |
| 14.3 | 0.34 | 0.55 | 0.56 | 0.05 | 0.02 | -0.01 | 1.12 | 1.18 | 1.12 | -0.03 | -0.02 | 0.06 | 0.927 | 0.615 | 89.15 | 9.5 |
| 14.4 | 0.37 | 0.52 | 0.58 | 0.06 | 0.00 | -0.04 | 1.18 | 1.11 | 1.14 | -0.02 | -0.03 | 0.04 | 0.931 | 0.615 | 89.77 | 9.4 |
| 14.5 | 0.37 | 0.55 | 0.62 | 0.06 | -0.01 | -0.03 | 1.17 | 1.20 | 1.22 | 0.00 | -0.07 | 0.03 | 0.954 | 0.627 | 92.21 | 9.5 |
| 14.6 | 0.34 | 0.53 | 0.43 | 0.05 | 0.06 | -0.05 | 1.07 | 1.15 | 1.23 | 0.02 | -0.07 | 0.03 | 0.912 | 0.630 | 93.22 | 10.0 |
| 14.7 | 0.37 | 0.48 | 0.48 | 0.01 | 0.05 | -0.04 | 1.05 | 1.18 | 1.10 | 0.03 | -0.06 | -0.01 | 0.905 | 0.614 | 91.46 | 9.7 |
| 14.8 | 0.38 | 0.48 | 0.46 | 0.01 | 0.06 | 0.00 | 1.01 | 1.07 | 1.10 | -0.04 | -0.03 | 0.02 | 0.891 | 0.595 | 89.20 | 9.3 |
| 15.0 | 0.46 | 0.50 | 0.52 | 0.04 | 0.07 | -0.02 | 1.02 | 1.10 | 1.06 | -0.02 | -0.02 | 0.03 | 0.912 | 0.581 | 88.29 | 8.7 |
| 15.5 | 0.57 | 0.61 | 0.65 | 0.02 | 0.04 | -0.01 | 1.00 | 1.00 | 0.97 | -0.01 | -0.02 | 0.01 | 0.941 | 0.527 | 82.75 | 7.0 |
| 16.0 | 0.60 | 0.69 | 0.68 | 0.04 | 0.03 | -0.01 | 1.01 | 0.99 | 0.97 | -0.03 | -0.01 | 0.03 | 0.959 | 0.516 | 83.75 | 6.6 |
| 16.5 | 0.61 | 0.69 | 0.76 | 0.08 | 0.06 | -0.06 | 0.96 | 0.97 | 1.01 | -0.01 | -0.02 | 0.02 | 0.971 | 0.504 | 84.27 | 6.3 |
| 17.0 | 0.66 | 0.70 | 0.74 | 0.05 | 0.01 | -0.07 | 0.96 | 0.97 | 1.01 | 0.04 | 0.03 | 0.04 | 0.975 | 0.503 | 86.69 | 6.2 |
| 17.5 | 0.67 | 0.73 | 0.72 | 0.02 | 0.01 | -0.07 | 0.96 | 0.97 | 0.99 | 0.03 | -0.01 | 0.04 | 0.976 | 0.499 | 88.44 | 6.0 |
| 18.0 | 0.63 | 0.77 | 0.69 | 0.02 | 0.02 | -0.08 | 0.92 | 0.93 | 0.95 | 0.00 | 0.00 | -0.02 | 0.964 | 0.484 | 88.25 | 5.8 |
| 18.5 | 0.73 | 0.78 | 0.78 | -0.01 | 0.00 | -0.03 | 0.94 | 0.93 | 0.88 | 0.00 | 0.02 | 0.00 | 0.988 | 0.462 | 86.69 | 5.1 |
| 19.0 | 0.75 | 0.80 | 0.81 | 0.03 | 0.00 | -0.01 | 0.91 | 0.90 | 0.95 | 0.03 | 0.00 | -0.05 | 0.999 | 0.460 | 88.53 | 5.0 |
| 19.5 | 0.71 | 0.79 | 0.82 | 0.01 | 0.02 | 0.01 | 0.94 | 1.00 | 0.99 | 0.03 | -0.01 | -0.02 | 1.004 | 0.485 | 95.91 | 5.6 |
| 20.0 | 0.65 | 0.70 | 0.74 | 0.02 | 0.02 | -0.04 | 0.90 | 0.99 | 0.96 | -0.01 | -0.02 | 0.02 | 0.969 | 0.490 | 99.38 | 5.9 |
| 20.5 | 0.68 | 0.71 | 0.73 | -0.01 | -0.01 | 0.00 | 0.86 | 0.89 | 0.92 | 0.00 | 0.02 | -0.01 | 0.960 | 0.463 | 96.23 | 5.3 |
| 21.0 | 0.76 | 0.79 | 0.82 | 0.01 | 0.00 | -0.03 | 0.80 | 0.80 | 0.86 | 0.01 | 0.03 | -0.02 | 0.982 | 0.417 | 88.86 | 4.3 |
| 21.5 | 0.90 | 0.89 | 0.92 | 0.01 | 0.03 | -0.01 | 0.81 | 0.89 | 0.94 | -0.03 | 0.01 | 0.04 | 1.040 | 0.423 | 92.21 | 4.2 |
| 22.0 | 0.84 | 0.97 | 0.89 | 0.04 | -0.02 | -0.02 | 1.00 | 1.03 | 1.00 | 0.02 | 0.07 | 0.05 | 1.060 | 0.477 | 106.26 | 5.2 |
| 22.5 | 0.61 | 0.55 | 0.62 | 0.00 | -0.01 | -0.01 | 1.07 | 1.20 | 1.24 | 0.06 | -0.06 | -0.04 | 0.976 | 0.600 | 136.73 | 8.4 |
| 23.0 | 0.71 | 0.67 | 0.69 | -0.01 | -0.03 | -0.04 | 0.83 | 0.88 | 0.90 | 0.05 | -0.01 | -0.03 | 0.948 | 0.457 | 106.62 | 5.3 |
| 23.5 | 0.89 | 0.85 | 0.88 | 0.00 | 0.01 | -0.05 | 0.94 | 0.95 | 1.03 | 0.01 | 0.01 | -0.07 | 1.045 | 0.465 | 110.81 | 5.0 |
| 24.0 | 0.84 | 0.89 | 0.91 | -0.02 | 0.00 | -0.04 | 1.19 | 1.14 | 1.31 | -0.01 | 0.06 | -0.08 | 1.091 | 0.557 | 135.46 | 6.8 |
| 24.5 | 0.61 | 0.64 | 0.48 | 0.02 | 0.09 | 0.11 | 1.33 | 1.16 | 1.42 | 0.09 | -0.01 | -0.09 | 0.999 | 0.652 | 161.91 | 9.7 |
| 25.0 | 0.45 | 0.63 | 0.28 | 0.05 | -0.03 | 0.08 | 1.12 | 1.26 | 1.22 | 0.11 | 0.03 | 0.06 | 0.931 | 0.643 | 162.94 | 10.4 |

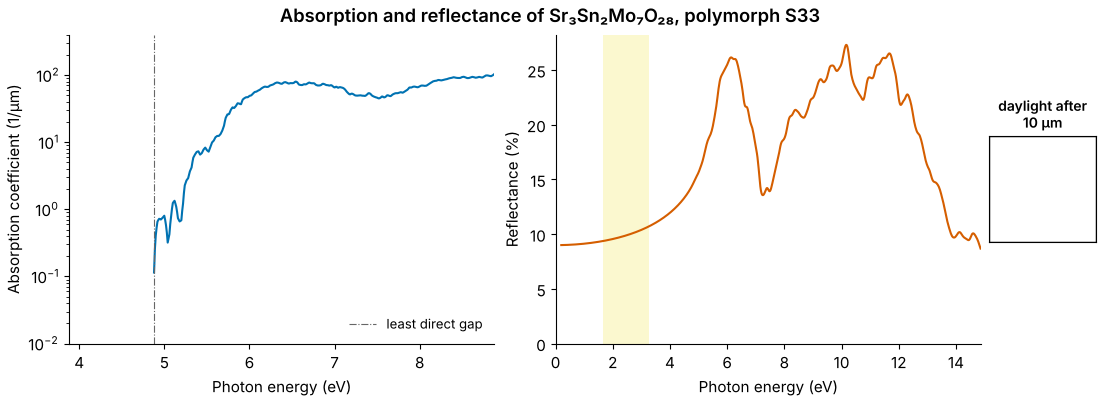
The absorption coefficient of the mean permittivity (left), and the reflectance face on as a mean over polarisations, smoothed by 0.05 eV (middle), moved up by 1.07 eV to HSE06's gap. Yellow marks the visible range. The square is the colour of daylight after 10 µm of the crystal, with no loss to reflection.

Daylight that has passed 10 µm of the crystal has the CIELAB coordinates L* 100, a* 0, b* 0, which is colourless. With no shift it has L* 100, a* 0, b* 0, which is colourless. Daylight and the eye are the CIE's standards, D65 and the observer of 1931.

These are the most prominent peaks of the mean ε₂ between bands below 15 eV, after smoothing by 0.1 eV. The shares are those of the transitions within 0.25 eV of each, by the shells on which they start and end.

| Energy (eV) | ε₂ | Largest shares |
| --- | --- | --- |
| 6.28 | 5.50 | O p → Mo d 60% and O p → O p 27% |
| 9.20 | 4.64 | O p → Mo d 44% and O p → O p 25% |

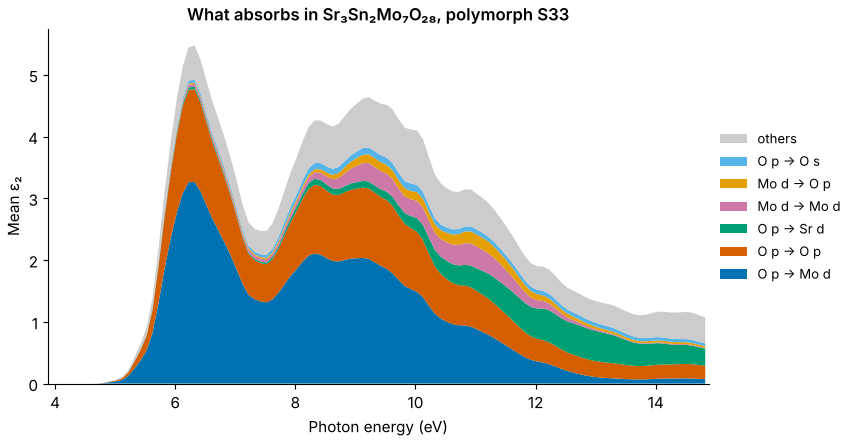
The mean ε₂, moved up by 1.07 eV to HSE06's gap, smoothed by 0.1 eV and split by the shells on which its transitions start and end. The shares are those at the coarser mesh's points, by the states' weights in the atoms' spheres.

#### Energy loss and films

A fast electron loses energy in proportion to −Im(1/ε), which peaks at a plasmon, where ε₁ passes through zero. A peak at which ε₁ stays far from zero comes from transitions between bands, and the main plasmon can lie above the range shown. Local fields, which are left out, move such peaks, and transitions above 30 eV count here only by their static part.

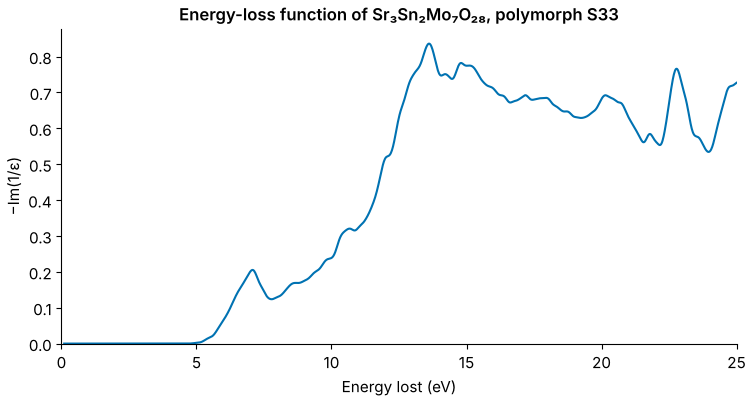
The loss function of the mean permittivity, as fast electrons would see it at small angles, moved up by 1.07 eV to HSE06's gap, smoothed by 0.1 eV.

| Peak (eV) | −Im(1/ε) | ε₁ there | ε₂ there |
| --- | --- | --- | --- |
| 13.62 | 0.84 | 0.28 | 1.13 |
| 22.78 | 0.77 | 0.57 | 0.91 |

A free-standing film of thickness d passes the share |(1 − r²) e^(iδ) / (1 − r² e^(2iδ))|² of the light, with r = (√ε − 1)/(√ε + 1) and δ = 2π √ε d/λ. The table gives it in %, for the mean permittivity.

| Wavelength (nm) | 50 nm | 200 nm | 1000 nm |
| --- | --- | --- | --- |
| 193 | 1.4 | 0.0 | 0.0 |
| 248 | 91.3 | 56.8 | 28.4 |
| 355 | 65.1 | 78.4 | 79.5 |
| 405 | 65.8 | 97.7 | 71.4 |
| 486 | 69.4 | 68.5 | 96.2 |
| 589 | 74.7 | 77.3 | 68.5 |
| 656 | 77.7 | 91.0 | 82.6 |
| 1064 | 89.1 | 77.7 | 69.2 |
| 1550 | 94.4 | 69.5 | 71.4 |
| 2500 | 97.7 | 78.0 | 69.7 |

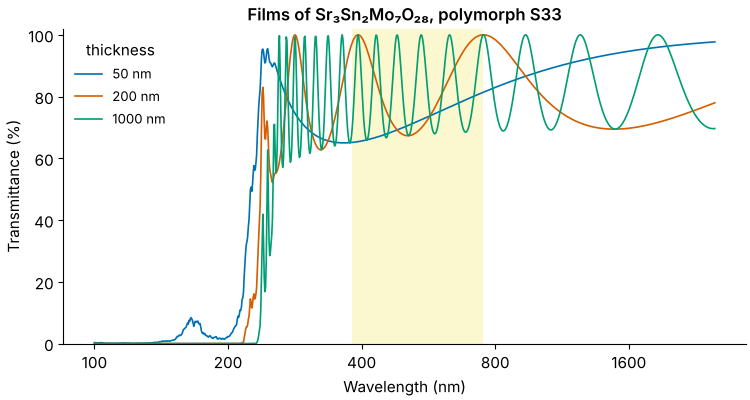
The transmittance of free-standing films of fine grains, with their interference fringes, moved up by 1.07 eV to HSE06's gap. Yellow marks the visible range.

#### Refractive index

Under the gap the principal indices are the roots of the tensor's eigenvalues, and the birefringence is the greatest less the least. The lattice's part, which lowers the index in the infrared, is left out.

| Wavelength (nm) | Least | Middle | Greatest | Mean | Birefringence |
| --- | --- | --- | --- | --- | --- |
| 355 | 1.961 | 1.994 | 2.029 | 1.995 | 0.068 |
| 405 | 1.925 | 1.956 | 1.988 | 1.956 | 0.063 |
| 486 | 1.892 | 1.921 | 1.951 | 1.922 | 0.059 |
| 589 | 1.871 | 1.899 | 1.928 | 1.899 | 0.056 |
| 656 | 1.863 | 1.890 | 1.918 | 1.890 | 0.055 |
| 1064 | 1.843 | 1.869 | 1.896 | 1.869 | 0.053 |
| 1550 | 1.837 | 1.862 | 1.889 | 1.863 | 0.052 |
| 2500 | 1.833 | 1.859 | 1.885 | 1.859 | 0.052 |
| 5000 | 1.832 | 1.857 | 1.883 | 1.857 | 0.052 |

The Abbe number is (n₅₈₉ − 1)/(n₄₈₆ − n₆₅₆) = 0.8993/0.03120 = 29. Infrared phonons and excitons, which are missing, would both lower it.

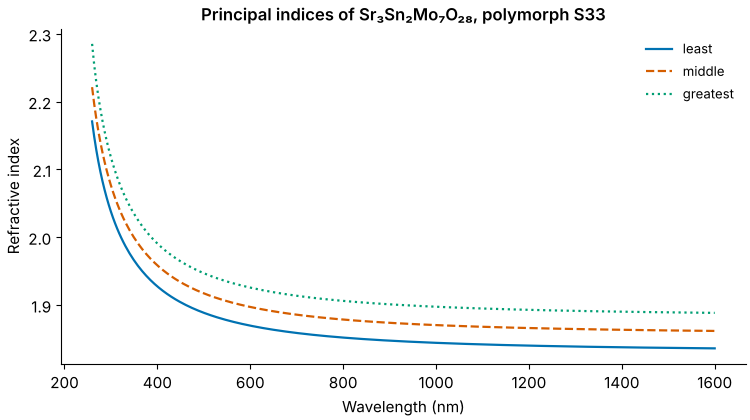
The three principal refractive indices where the crystal doesn't absorb by direct transitions, moved up by 1.07 eV to HSE06's gap. The lattice's part is left out.

Up to 3.66 eV the mean permittivity fits Sellmeier's form n² = 1.8647 + 1.5839 λ²/(λ² − 0.03163), with λ in µm, and misses by 2.5e-04 as a root mean square. From it come the group index, n − λ dn/dλ, and the dispersion of the group velocity, λ³/(2πc²) d²n/dλ². The lattice's part, which turns the dispersion negative in the infrared, is left out.

| Wavelength (nm) | Index | Group index | Dispersion (fs²/mm) |
| --- | --- | --- | --- |
| 355 | 1.995 | 2.350 | 929 |
| 405 | 1.956 | 2.196 | 659 |
| 486 | 1.922 | 2.069 | 448 |
| 589 | 1.899 | 1.991 | 322 |
| 656 | 1.891 | 1.962 | 273 |
| 1064 | 1.869 | 1.894 | 146 |
| 1550 | 1.863 | 1.874 | 96 |
| 2500 | 1.859 | 1.864 | 58 |

#### Excitons

The gap is indirect, so this is the exciton between the two band edges, and not the one that light makes directly. The band structure's run gave the edges' curvatures along x, y and z, as inverse masses in units of the free electron's: 0.031, 0.262, 0.010 for holes and 0.163, 0.231, 0.189 for electrons. Their means are 0.101 and 0.194, so the reduced mass is μ = 1/(0.101 + 0.194) = 3.386. With the electronic permittivity ε = 3.45, the hydrogen model binds an exciton by 13.606 eV × μ/ε² = 3874 meV, at a radius of 0.529 Å × ε/μ = 0.5 Å. That radius is under 8 Å, the least at which the model is trusted here, so the number only says that the exciton is tightly bound.

#### Error bars

Each value was found again from the coarser mesh's spectrum, and with the gap raised by its own error bar. Its error bar is the root of the sum of the two changes' squares. That covers the sampling of the Brillouin zone alone. The last column has each value with r²SCAN+rVV10's own gap, and so shows how much it hangs on the functional. Neither covers excitons, local fields or the lattice's motion.

|  | Finer mesh | Coarser mesh | Gap raised by its error bar | ± | With no shift |
| --- | --- | --- | --- | --- | --- |
| Mean electronic permittivity after the shift | 3.448 | 3.496 | 3.446 | 0.048 | 3.778 |
| Least principal permittivity | 3.353 | 3.394 | 3.351 | 0.041 | 3.664 |
| Greatest principal permittivity | 3.545 | 3.595 | 3.543 | 0.049 | 3.893 |
| Mean index at 589 nm | 1.8993 | 1.9128 | 1.8986 | 0.0136 | 2.0115 |
| Birefringence at 589 nm without local fields | 0.0563 | 0.0584 | 0.0563 | 0.0021 | 0.0671 |
| Abbe number | 28.8 | 28.8 | 28.9 | 0.1 | 19.0 |
| Energy at which absorption first reaches 1 per µm (eV) | 5.089 | 4.938 | 5.094 | 0.151 | 4.029 |
| Absorption 0.5 eV above the least direct gap (1/µm) | 7.14 | 7.07 | 7.14 | 0.07 | 5.65 |
| Absorption 1 eV above the least direct gap (1/µm) | 37.71 | 40.04 | 37.85 | 2.34 | 30.88 |
| Reflectance at 589 nm (%) | 9.62 | 9.82 | 9.61 | 0.20 | 11.28 |

The error bar of HSE06's gaps is the 0.0074 eV between its two meshes, and covers the mesh alone.

#### Limits

The shift rests on HSE06. Another hybrid can give another gap, which the error bars don't cover.

The exciton's radius is too small for the hydrogen model, so its binding is only a rough size.

Local fields differ between the axes, so they can change the birefringence by far more than its error bar here. A self-consistent response to a field includes them, and this spectrum doesn't.



Further known sources of error: the limited number of empty bands.

## Carrier masses of Sr3Sn2Mo7O28 (S33)

The bands are VASP's, in r²SCAN, with a Hubbard U where the polymorph has one.

The values are those of state S33, which stands for the polymorph.

### The bands

The cell, in Å, is the one relaxed in r²SCAN+rVV10, with 40 atoms. Tensors below are in its Cartesian frame, directions in square brackets are the nearest short multiples of its vectors, within 8°, and k-points are fractions of its reciprocal vectors.

```
    6.8294    -0.0088     0.0054
    0.9330     6.7809    -0.0040
    2.1763     0.5362    14.3597
```

The density was found in r²SCAN without spin–orbit coupling, in VASP, with plane waves to 500 eV on a 4×4×2 mesh. rVV10, which serves the forces, is left out.

VASP printed these iterations, with the energy, its change and the residuals:

```
       N       E                     dE             d eps       ncg     rms          rms(c)
DAV:   1    -0.558364764316E+03   -0.55836E+03   -0.75237E+00 13840   0.219E+01    0.120E+01
DAV:   2    -0.557804866151E+03    0.55990E+00   -0.25039E+00 15136   0.145E+01    0.688E+00
DAV:   3    -0.557748168624E+03    0.56698E-01   -0.40023E-01 14552   0.527E+00    0.313E+00
DAV:   4    -0.557741361533E+03    0.68071E-02   -0.67505E-02 15768   0.265E+00    0.662E-01
DAV:   5    -0.557741994132E+03   -0.63260E-03   -0.12586E-02 15098   0.561E-01    0.320E-01
DAV:   6    -0.557742110540E+03   -0.11641E-03   -0.15037E-03 13776   0.264E-01    0.209E-01
DAV:   7    -0.557742044842E+03    0.65698E-04   -0.49176E-05  6202   0.180E-01    0.108E-01
DAV:   8    -0.557741997458E+03    0.47385E-04   -0.11719E-04  6336   0.159E-01    0.227E-02
DAV:   9    -0.557741995781E+03    0.16773E-05   -0.79042E-05  6224   0.138E-01
   1 F= -.55774200E+03 E0= -.55774200E+03  d E =-.126591E-40
```

Transport needs the bands' slopes within a few kT of each edge, which a uniform mesh smooths over where a valley is narrow. So the levels were found on a 6×6×4 mesh. No band bends sharply enough near an edge to need a finer spacing there. The mesh has 76 distinct k-points. 25 valence and 16 conduction bands come within 1.2 eV of the edges, and BoltzTraP2 fitted each by a Fourier series that reaches 106 Å in real space. The density, the levels and the fit took 8699 s on 16 CPUs (Intel Xeon).

These are the levels in eV that VASP returned at those k-points, beginning with the nearest to either edge. V1 is the highest valence level and C1 the lowest conduction level.

| k | V3 | V2 | V1 | C1 | C2 | C3 |
| --- | --- | --- | --- | --- | --- | --- |
| (0.5, 0, 0.5) | 0.4153 | 0.4729 | 0.7526 | 4.5774 | 4.7837 | 5.0058 |
| (0, 0.5, 0) | 0.4257 | 0.5256 | 0.7834 | 4.5951 | 4.6835 | 4.9395 |
| (0, 0.5, 0.25) | 0.4281 | 0.5245 | 0.7831 | 4.5939 | 4.6879 | 4.9389 |
| (0, 0.5, 0.5) | 0.4304 | 0.5234 | 0.7828 | 4.5929 | 4.6919 | 4.9384 |
| (0.167, 0.5, −0.25) | 0.4293 | 0.5424 | 0.7794 | 4.6100 | 4.7124 | 4.9454 |
| (0.167, 0.5, 0) | 0.4271 | 0.5430 | 0.7792 | 4.6090 | 4.7091 | 4.9451 |
| (0.167, 0.5, 0.5) | 0.4328 | 0.5412 | 0.7790 | 4.6009 | 4.7247 | 4.9419 |
| (0.167, 0.5, 0.25) | 0.4308 | 0.5419 | 0.7789 | 4.5999 | 4.7216 | 4.9419 |
| (0.333, −0.167, 0.25) | 0.4272 | 0.4781 | 0.7545 | 4.5829 | 4.7319 | 4.9953 |
| (0.5, 0, 0.25) | 0.4115 | 0.4749 | 0.7513 | 4.5844 | 4.7766 | 5.0087 |
| (0.333, −0.167, 0.5) | 0.4245 | 0.4756 | 0.7560 | 4.5847 | 4.7286 | 4.9967 |
| (0.333, −0.333, 0.5) | 0.4382 | 0.5396 | 0.7752 | 4.6002 | 4.7506 | 4.9869 |
| (0.333, −0.333, −0.25) | 0.4327 | 0.5379 | 0.7749 | 4.6188 | 4.7291 | 4.9983 |
| (0.333, −0.333, 0.25) | 0.4449 | 0.5388 | 0.7748 | 4.6002 | 4.7480 | 4.9833 |
| (0.333, −0.333, 0) | 0.4401 | 0.5372 | 0.7747 | 4.6191 | 4.7262 | 4.9923 |
| (0.167, −0.333, 0.25) | 0.4366 | 0.4931 | 0.7707 | 4.5874 | 4.6940 | 4.9556 |
| (0.167, −0.333, −0.25) | 0.4341 | 0.4876 | 0.7716 | 4.6095 | 4.6720 | 4.9610 |
| (0.333, 0.5, 0.5) | 0.4281 | 0.6093 | 0.7716 | 4.6287 | 4.7916 | 4.9496 |
| (0.333, 0.5, 0.25) | 0.4300 | 0.6091 | 0.7714 | 4.6309 | 4.7837 | 4.9523 |
| (0.167, −0.333, 0) | 0.4334 | 0.4906 | 0.7713 | 4.6026 | 4.6769 | 4.9587 |
| (0.333, 0.5, −0.25) | 0.4270 | 0.6092 | 0.7710 | 4.6365 | 4.7824 | 4.9588 |
| (0.167, −0.333, 0.5) | 0.4374 | 0.4900 | 0.7709 | 4.5922 | 4.6911 | 4.9577 |
| (0.333, 0.5, 0) | 0.4285 | 0.6089 | 0.7708 | 4.6393 | 4.7742 | 4.9609 |
| (0.167, −0.167, 0.25) | 0.3891 | 0.5117 | 0.7332 | 4.5918 | 4.6842 | 4.9534 |
| (0.5, 0, 0) | 0.4054 | 0.4774 | 0.7500 | 4.5921 | 4.7689 | 5.0121 |
| (0.333, 0, 0.5) | 0.3999 | 0.5050 | 0.7353 | 4.5947 | 4.7414 | 4.9786 |
| (0.5, 0.5, 0.5) | 0.4255 | 0.6522 | 0.7659 | 4.6498 | 4.8253 | 4.9592 |
| (0.5, 0.5, 0.25) | 0.4297 | 0.6515 | 0.7653 | 4.6532 | 4.8219 | 4.9663 |
| (0.5, 0.5, 0) | 0.4327 | 0.6511 | 0.7648 | 4.6571 | 4.8182 | 4.9765 |
| (0.333, 0, 0.25) | 0.3979 | 0.5069 | 0.7324 | 4.5961 | 4.7418 | 4.9802 |
| (0.5, 0.167, 0.5) | 0.4403 | 0.5331 | 0.7571 | 4.5965 | 4.7986 | 4.9913 |
| (0.5, 0.333, −0.25) | 0.4384 | 0.6187 | 0.7636 | 4.6373 | 4.8125 | 4.9694 |
| (0.5, 0.333, 0.5) | 0.4341 | 0.6196 | 0.7634 | 4.6336 | 4.8216 | 4.9609 |
| (0.167, −0.167, 0.5) | 0.3886 | 0.5085 | 0.7347 | 4.5982 | 4.6772 | 4.9539 |
| (0.5, 0.333, 0) | 0.4371 | 0.6165 | 0.7626 | 4.6470 | 4.8013 | 4.9814 |
| (0.5, 0.333, 0.25) | 0.4321 | 0.6174 | 0.7625 | 4.6427 | 4.8106 | 4.9726 |
| (0, 0.333, 0) | 0.4154 | 0.5392 | 0.7607 | 4.6146 | 4.6754 | 4.9285 |
| (0.5, 0.167, −0.25) | 0.4409 | 0.5339 | 0.7566 | 4.6005 | 4.7933 | 4.9924 |
| (0, 0.333, −0.25) | 0.4152 | 0.5427 | 0.7602 | 4.6101 | 4.6818 | 4.9272 |
| (0, 0.333, 0.25) | 0.4187 | 0.5370 | 0.7600 | 4.6155 | 4.6772 | 4.9283 |
| (0.333, −0.167, 0) | 0.4223 | 0.4727 | 0.7544 | 4.6011 | 4.7128 | 4.9994 |
| (0, 0.333, 0.5) | 0.4187 | 0.5405 | 0.7596 | 4.6112 | 4.6832 | 4.9268 |
| (0.333, −0.167, −0.25) | 0.4183 | 0.4698 | 0.7559 | 4.6035 | 4.7088 | 5.0010 |
| (0.167, −0.167, 0) | 0.3915 | 0.5052 | 0.7343 | 4.6052 | 4.6719 | 4.9535 |
| (0.5, 0.167, 0.25) | 0.4397 | 0.5278 | 0.7556 | 4.6078 | 4.7849 | 4.9982 |
| (0.5, 0.167, 0) | 0.4410 | 0.5289 | 0.7552 | 4.6126 | 4.7794 | 4.9997 |
| (0.333, 0, −0.25) | 0.4009 | 0.5063 | 0.7352 | 4.6062 | 4.7295 | 4.9827 |
| (0.333, 0, 0) | 0.3992 | 0.5085 | 0.7324 | 4.6079 | 4.7297 | 4.9847 |
| (0, 0, 0.5) | 0.3736 | 0.6135 | 0.6632 | 4.6089 | 4.6810 | 4.9228 |
| (0, 0, 0.25) | 0.3795 | 0.6102 | 0.6651 | 4.6101 | 4.6814 | 4.9214 |
| (0, 0, 0) | 0.3838 | 0.6069 | 0.6671 | 4.6115 | 4.6809 | 4.9195 |
| (0.167, 0, 0.25) | 0.3907 | 0.5689 | 0.6933 | 4.6141 | 4.6904 | 4.9370 |
| (0.167, −0.167, −0.25) | 0.3915 | 0.5020 | 0.7357 | 4.6150 | 4.6615 | 4.9540 |
| (0.167, 0, 0.5) | 0.3852 | 0.5674 | 0.6961 | 4.6175 | 4.6858 | 4.9372 |
| (0.167, 0.333, 0) | 0.4113 | 0.5981 | 0.7418 | 4.6426 | 4.7287 | 4.9132 |
| (0.167, 0.333, −0.25) | 0.4125 | 0.6002 | 0.7418 | 4.6410 | 4.7333 | 4.9117 |
| (0.167, 0.333, 0.5) | 0.4166 | 0.5992 | 0.7413 | 4.6370 | 4.7390 | 4.9078 |
| (0.167, 0.333, 0.25) | 0.4158 | 0.5970 | 0.7412 | 4.6386 | 4.7348 | 4.9094 |
| (0, 0.167, 0.5) | 0.3858 | 0.5810 | 0.7044 | 4.6201 | 4.6762 | 4.9207 |
| (0, 0.167, −0.25) | 0.3886 | 0.5819 | 0.7049 | 4.6201 | 4.6753 | 4.9206 |
| (0.333, 0.333, 0.5) | 0.4257 | 0.6421 | 0.7377 | 4.6539 | 4.8120 | 4.9197 |
| (0.333, 0.333, −0.25) | 0.4250 | 0.6419 | 0.7376 | 4.6574 | 4.8047 | 4.9303 |
| (0.333, 0.333, 0.25) | 0.4239 | 0.6405 | 0.7371 | 4.6564 | 4.8087 | 4.9203 |
| (0.333, 0.333, 0) | 0.4236 | 0.6403 | 0.7370 | 4.6601 | 4.8015 | 4.9307 |
| (0, 0.167, 0.25) | 0.3876 | 0.5760 | 0.7056 | 4.6241 | 4.6730 | 4.9209 |
| (0, 0.167, 0) | 0.3908 | 0.5768 | 0.7062 | 4.6242 | 4.6723 | 4.9205 |
| (0.167, 0, 0) | 0.3911 | 0.5665 | 0.6948 | 4.6245 | 4.6811 | 4.9370 |
| (0.167, 0, −0.25) | 0.3856 | 0.5651 | 0.6975 | 4.6293 | 4.6749 | 4.9365 |
| (0.333, 0.167, 0.5) | 0.4191 | 0.5907 | 0.7239 | 4.6316 | 4.7865 | 4.9355 |
| (0.333, 0.167, 0.25) | 0.4209 | 0.5886 | 0.7217 | 4.6361 | 4.7811 | 4.9404 |
| (0.333, 0.167, −0.25) | 0.4168 | 0.5920 | 0.7239 | 4.6377 | 4.7767 | 4.9449 |
| (0.333, 0.167, 0) | 0.4188 | 0.5901 | 0.7217 | 4.6430 | 4.7709 | 4.9500 |
| (0.167, 0.167, 0.5) | 0.3941 | 0.6323 | 0.6776 | 4.6488 | 4.7115 | 4.9079 |
| (0.167, 0.167, 0.25) | 0.3979 | 0.6300 | 0.6767 | 4.6508 | 4.7097 | 4.9096 |
| (0.167, 0.167, −0.25) | 0.3941 | 0.6323 | 0.6787 | 4.6572 | 4.7015 | 4.9113 |
| (0.167, 0.167, 0) | 0.3981 | 0.6301 | 0.6778 | 4.6595 | 4.6993 | 4.9130 |

BoltzTraP2 returned 0.7834 eV for the valence band's top and 4.5774 eV for the conduction band's bottom. Their difference is a gap of 3.794 eV, against 3.789 eV in the run that relaxed the cell, which had rVV10 and other settings. A semilocal gap is too narrow, and a hybrid functional widens it by mixing in exact exchange. In separate runs in our DFT code, the dielectric-dependent hybrid of r²SCAN made this state's gap 1.927 eV wider than r²SCAN did, so for transport the two sides were moved that much further apart. That matters only for carriers that heat excites across it, and leaves the masses as they are.

A series can swing between its points, so 40 further k-points beside the edges were calculated and kept out of the fit:

| k | V1 calculated | V1 fitted | C1 calculated | C1 fitted |
| --- | --- | --- | --- | --- |
| (0.005, 0.488, −0.011) | 0.7833 | 0.7833 | 4.5952 | 4.5953 |
| (−0.026, 0.491, 0.028) | 0.7833 | 0.7833 | 4.5955 | 4.5956 |
| (−0.016, −0.468, −0.071) | 0.7822 | 0.7822 | 4.5964 | 4.5966 |
| (−0.068, −0.441, 0.057) | 0.7777 | 0.7781 | 4.6043 | 4.6047 |
| (0.005, 0.488, 0.239) | 0.7829 | 0.7829 | 4.5941 | 4.5942 |
| (−0.026, 0.491, 0.278) | 0.7830 | 0.7830 | 4.5951 | 4.5952 |
| (−0.016, −0.468, 0.179) | 0.7821 | 0.7822 | 4.5961 | 4.5960 |
| (−0.068, −0.441, 0.307) | 0.7774 | 0.7778 | 4.6030 | 4.6032 |
| (0.005, 0.488, 0.489) | 0.7826 | 0.7826 | 4.5930 | 4.5931 |
| (−0.026, 0.491, −0.472) | 0.7827 | 0.7827 | 4.5927 | 4.5927 |
| (−0.016, −0.468, 0.429) | 0.7816 | 0.7817 | 4.5944 | 4.5945 |
| (−0.068, −0.441, −0.443) | 0.7770 | 0.7774 | 4.5998 | 4.6005 |
| (0.171, 0.488, −0.011) | 0.7779 | 0.7780 | 4.6116 | 4.6117 |
| (0.14, 0.491, 0.028) | 0.7796 | 0.7797 | 4.6053 | 4.6055 |
| (0.15, −0.468, −0.071) | 0.7815 | 0.7813 | 4.6062 | 4.6057 |
| (0.099, −0.441, 0.057) | 0.7817 | 0.7814 | 4.5960 | 4.5960 |
| (0.171, 0.488, 0.239) | 0.7776 | 0.7777 | 4.6028 | 4.6030 |
| (0.14, 0.491, 0.278) | 0.7792 | 0.7793 | 4.5979 | 4.5979 |
| (0.15, −0.468, 0.179) | 0.7811 | 0.7809 | 4.5959 | 4.5959 |
| (0.099, −0.441, 0.307) | 0.7813 | 0.7810 | 4.5896 | 4.5894 |
| (0.171, −0.345, 0.239) | 0.7727 | 0.7727 | 4.5877 | 4.5877 |
| (0.14, −0.342, 0.278) | 0.7710 | 0.7710 | 4.5882 | 4.5881 |
| (0.15, −0.302, 0.179) | 0.7641 | 0.7641 | 4.5909 | 4.5917 |
| (0.099, −0.274, 0.307) | 0.7535 | 0.7540 | 4.5962 | 4.5965 |
| (0.338, −0.178, 0.239) | 0.7566 | 0.7566 | 4.5840 | 4.5841 |
| (0.307, −0.175, 0.278) | 0.7535 | 0.7534 | 4.5818 | 4.5817 |
| (0.317, −0.135, 0.179) | 0.7475 | 0.7478 | 4.5867 | 4.5870 |
| (0.265, −0.108, 0.307) | 0.7360 | 0.7368 | 4.5870 | 4.5865 |
| (0.338, −0.178, 0.489) | 0.7580 | 0.7579 | 4.5846 | 4.5845 |
| (0.307, −0.175, −0.472) | 0.7550 | 0.7549 | 4.5878 | 4.5879 |
| (0.317, −0.135, 0.429) | 0.7493 | 0.7494 | 4.5822 | 4.5818 |
| (0.265, −0.108, −0.443) | 0.7383 | 0.7391 | 4.5960 | 4.5958 |
| (−0.495, −0.012, 0.239) | 0.7513 | 0.7513 | 4.5849 | 4.5849 |
| (0.474, −0.009, 0.278) | 0.7511 | 0.7510 | 4.5823 | 4.5824 |
| (0.484, 0.032, 0.179) | 0.7503 | 0.7503 | 4.5894 | 4.5895 |
| (0.432, 0.059, 0.307) | 0.7463 | 0.7466 | 4.5911 | 4.5911 |
| (−0.495, −0.012, 0.489) | 0.7526 | 0.7526 | 4.5774 | 4.5776 |
| (0.474, −0.009, −0.472) | 0.7523 | 0.7523 | 4.5777 | 4.5780 |
| (0.484, 0.032, 0.429) | 0.7521 | 0.7521 | 4.5795 | 4.5797 |
| (0.432, 0.059, −0.443) | 0.7481 | 0.7483 | 4.5878 | 4.5877 |

Over all the bands, weighted by how near each level is to its edge, the root mean square miss is 0.6 meV. The series doesn't overshoot the calculated edges.

### Valleys and band edges

A valley is a minimum of a band's distance from the gap. Minima with a barrier of under 15 meV between them count as one valley, which is placed at a point of symmetry if it holds one, and its depth is that of its lowest point. These lie within 0.3 eV of their edge. Copies are those that symmetry makes, less any that are joined in that way, and more copies or bands hold more carriers at the same energy.

| Carriers | k | Depth (eV) | Copies | Bands |
| --- | --- | --- | --- | --- |
| holes | (0, 0.5, 0) | 0.000 | 1 | 1 |
| holes | (0.5, 0.5, 0.5) | 0.131 | 1 | 1 |
| electrons | (0.5, 0, 0.5) | 0.000 | 1 | 1 |
| electrons | (0.133, −0.217, −0.222) | 0.082 | 2 | 1 |

The highest valence band is 0.12 eV wide among the calculated points, and the lowest conduction band 0.08 eV.

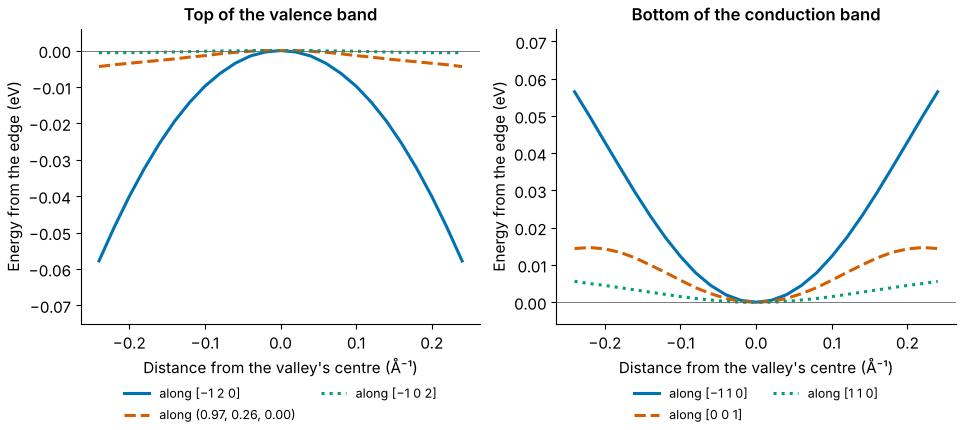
The interpolated bands of Sr3Sn2Mo7O28 (S33) near each edge, in r²SCAN, along the three principal axes of that side's conductivity. Thick lines are the band at the edge, and thin ones any of the next three that come into view. The two panels have their own scales.

The band at the holes' edge, in eV from that edge, through k = (0, 0.5, 0):

| Distance (Å⁻¹) | Along [−1 2 0] | Along (0.97, 0.26, 0.00) | Along [−1 0 2] |
| --- | --- | --- | --- |
| −0.24 | −0.0578 | −0.0044 | −0.0006 |
| −0.22 | −0.0486 | −0.0039 | −0.0006 |
| −0.20 | −0.0401 | −0.0035 | −0.0006 |
| −0.18 | −0.0324 | −0.0031 | −0.0005 |
| −0.16 | −0.0255 | −0.0027 | −0.0005 |
| −0.14 | −0.0194 | −0.0023 | −0.0004 |
| −0.12 | −0.0142 | −0.0018 | −0.0003 |
| −0.10 | −0.0098 | −0.0014 | −0.0002 |
| −0.08 | −0.0063 | −0.0009 | −0.0001 |
| −0.06 | −0.0035 | −0.0005 | −0.0001 |
| −0.04 | −0.0015 | −0.0002 | 0.0000 |
| −0.02 | −0.0004 | 0.0000 | 0.0000 |
| 0.00 | 0.0000 | 0.0000 | 0.0000 |
| 0.02 | −0.0004 | 0.0000 | 0.0000 |
| 0.04 | −0.0015 | −0.0002 | 0.0000 |
| 0.06 | −0.0035 | −0.0005 | −0.0001 |
| 0.08 | −0.0063 | −0.0009 | −0.0001 |
| 0.10 | −0.0098 | −0.0014 | −0.0002 |
| 0.12 | −0.0142 | −0.0018 | −0.0003 |
| 0.14 | −0.0194 | −0.0023 | −0.0004 |
| 0.16 | −0.0255 | −0.0027 | −0.0005 |
| 0.18 | −0.0324 | −0.0031 | −0.0005 |
| 0.20 | −0.0401 | −0.0035 | −0.0006 |
| 0.22 | −0.0486 | −0.0039 | −0.0006 |
| 0.24 | −0.0578 | −0.0044 | −0.0006 |

Its rise is its mean move away from the gap at ±0.04 Å⁻¹, and a parabola has m/mₑ = 3.81 eV Å² × k² over that rise. These masses are the fitted series' at this one point, and the next section's average over all the warm carriers.

| Along | Rise (meV) | Mass (mₑ) |
| --- | --- | --- |
| [−1 2 0] | 1.50 | 4.1 |
| (0.97, 0.26, 0.00) | 0.20 | flat |
| [−1 0 2] | 0.00 | flat |

The band at the electrons' edge, in eV from that edge, through k = (0.5, 0, 0.5):

| Distance (Å⁻¹) | Along [−1 1 0] | Along [0 0 1] | Along [1 1 0] |
| --- | --- | --- | --- |
| −0.24 | 0.0565 | 0.0144 | 0.0056 |
| −0.22 | 0.0499 | 0.0147 | 0.0050 |
| −0.20 | 0.0430 | 0.0143 | 0.0045 |
| −0.18 | 0.0362 | 0.0134 | 0.0039 |
| −0.16 | 0.0295 | 0.0119 | 0.0033 |
| −0.14 | 0.0232 | 0.0100 | 0.0027 |
| −0.12 | 0.0174 | 0.0080 | 0.0021 |
| −0.10 | 0.0123 | 0.0059 | 0.0015 |
| −0.08 | 0.0079 | 0.0039 | 0.0010 |
| −0.06 | 0.0045 | 0.0023 | 0.0006 |
| −0.04 | 0.0020 | 0.0010 | 0.0002 |
| −0.02 | 0.0005 | 0.0002 | 0.0000 |
| 0.00 | 0.0000 | 0.0000 | 0.0000 |
| 0.02 | 0.0005 | 0.0002 | 0.0000 |
| 0.04 | 0.0020 | 0.0010 | 0.0002 |
| 0.06 | 0.0045 | 0.0023 | 0.0006 |
| 0.08 | 0.0079 | 0.0039 | 0.0010 |
| 0.10 | 0.0123 | 0.0059 | 0.0015 |
| 0.12 | 0.0174 | 0.0080 | 0.0021 |
| 0.14 | 0.0232 | 0.0100 | 0.0027 |
| 0.16 | 0.0295 | 0.0119 | 0.0033 |
| 0.18 | 0.0362 | 0.0134 | 0.0039 |
| 0.20 | 0.0430 | 0.0143 | 0.0045 |
| 0.22 | 0.0499 | 0.0147 | 0.0050 |
| 0.24 | 0.0565 | 0.0144 | 0.0056 |

Its rises and masses are found in the same way.

| Along | Rise (meV) | Mass (mₑ) |
| --- | --- | --- |
| [−1 1 0] | 2.00 | 3.0 |
| [0 0 1] | 1.00 | 6.1 |
| [1 1 0] | 0.20 | flat |

### Effective masses

The mass that counts for conduction averages over every valley and band that the carriers occupy. With one time τ between collisions, σ = ne²τ/m, so the calculated σ/τ and n give the tensor 1/m without any knowledge of τ.

For holes at 300 K, BoltzTraP2 returned these densities and conductivities, with σ/τ in 10¹⁶ S/(m s):

| Fermi level into the band (eV) | Holes per cm³ | xx | xy | xz | yy | yz | zz |
| --- | --- | --- | --- | --- | --- | --- | --- |
| −0.290 | 1.38×10¹⁶ | 0.0015 | −0.0009 | 0.0000 | 0.0048 | 0.0000 | 0.0000 |
| −0.270 | 2.99×10¹⁶ | 0.0033 | −0.0020 | 0.0000 | 0.0103 | 0.0000 | 0.0000 |
| −0.250 | 6.47×10¹⁶ | 0.0073 | −0.0043 | 0.0000 | 0.0223 | 0.0000 | 0.0000 |
| −0.230 | 1.40×10¹⁷ | 0.0157 | −0.0094 | 0.0001 | 0.0484 | 0.0000 | 0.0001 |
| −0.210 | 3.04×10¹⁷ | 0.0341 | −0.0203 | 0.0001 | 0.1050 | −0.0001 | 0.0002 |
| −0.190 | 6.59×10¹⁷ | 0.0738 | −0.0441 | 0.0003 | 0.2275 | −0.0002 | 0.0005 |
| −0.170 | 1.43×10¹⁸ | 0.1600 | −0.0955 | 0.0007 | 0.4929 | −0.0004 | 0.0011 |
| −0.150 | 3.09×10¹⁸ | 0.3466 | −0.2068 | 0.0015 | 1.0671 | −0.0009 | 0.0023 |
| −0.130 | 6.69×10¹⁸ | 0.7499 | −0.4474 | 0.0032 | 2.3070 | −0.0019 | 0.0050 |
| −0.110 | 1.44×10¹⁹ | 1.6191 | −0.9653 | 0.0069 | 4.9724 | −0.0041 | 0.0108 |
| −0.090 | 3.10×10¹⁹ | 3.4801 | −2.0718 | 0.0149 | 10.6473 | −0.0088 | 0.0231 |
| −0.070 | 6.60×10¹⁹ | 7.4093 | −4.3978 | 0.0316 | 22.4875 | −0.0185 | 0.0491 |

Between those rows, the 1.0×10¹⁷ holes per cm³ of a net doping of 10¹⁷ have this σ/τ, in the same unit:

```
    0.011207    -0.006690     0.000048
   -0.006690     0.034532    -0.000028
    0.000048    -0.000028     0.000075
```

Dividing by ne²/mₑ = 0.2818, also in that unit, gives 1/m in 1/mₑ:

```
    0.03977    -0.02374     0.00017
   -0.02374     0.12255    -0.00010
    0.00017    -0.00010     0.00027
```

Its principal masses are 7.8 along [−1 2 0], 30 along (0.97, 0.26, 0.00) and over 30 along [−1 0 2]. The conductivity mass of grains side by side is their harmonic mean, 18.5 mₑ. The Fermi level lies 0.239 eV from the edge, inside the gap, where one parabolic band of free electrons would hold 2.45×10¹⁵ per cm³. The density-of-states mass is therefore (1.00×10¹⁷/2.45×10¹⁵)^(2/3) = 11.9 mₑ.

With four different tenths of the k-points left out of the fit, though never the two at the edges, the conductivity mass is 18.43, 18.39, 18.43 and 18.45. Its largest change, 0.061 mₑ, is taken as the error from the sampling.

For electrons at 300 K, BoltzTraP2 returned these densities and conductivities, with σ/τ in 10¹⁶ S/(m s):

| Fermi level into the band (eV) | Electrons per cm³ | xx | xy | xz | yy | yz | zz |
| --- | --- | --- | --- | --- | --- | --- | --- |
| −0.290 | 1.11×10¹⁶ | 0.0022 | −0.0017 | 0.0000 | 0.0028 | 0.0000 | 0.0013 |
| −0.270 | 2.41×10¹⁶ | 0.0048 | −0.0036 | 0.0000 | 0.0061 | 0.0001 | 0.0028 |
| −0.250 | 5.23×10¹⁶ | 0.0105 | −0.0079 | −0.0001 | 0.0133 | 0.0002 | 0.0061 |
| −0.230 | 1.13×10¹⁷ | 0.0227 | −0.0170 | −0.0001 | 0.0287 | 0.0004 | 0.0133 |
| −0.210 | 2.46×10¹⁷ | 0.0493 | −0.0369 | −0.0003 | 0.0623 | 0.0008 | 0.0288 |
| −0.190 | 5.32×10¹⁷ | 0.1068 | −0.0801 | −0.0006 | 0.1349 | 0.0018 | 0.0623 |
| −0.170 | 1.15×10¹⁸ | 0.2315 | −0.1734 | −0.0013 | 0.2924 | 0.0039 | 0.1351 |
| −0.150 | 2.50×10¹⁸ | 0.5014 | −0.3756 | −0.0028 | 0.6331 | 0.0084 | 0.2923 |
| −0.130 | 5.41×10¹⁸ | 1.0847 | −0.8122 | −0.0060 | 1.3694 | 0.0182 | 0.6318 |
| −0.110 | 1.17×10¹⁹ | 2.3414 | −1.7517 | −0.0127 | 2.9547 | 0.0392 | 1.3604 |
| −0.090 | 2.52×10¹⁹ | 5.0299 | −3.7562 | −0.0264 | 6.3412 | 0.0842 | 2.9071 |
| −0.070 | 5.38×10¹⁹ | 10.6962 | −7.9565 | −0.0526 | 13.4566 | 0.1792 | 6.1133 |

Between those rows, the 1.0×10¹⁷ electrons per cm³ of a net doping of 10¹⁷ have this σ/τ, in the same unit:

```
    0.020077    -0.015044    -0.000111
   -0.015044     0.025358     0.000336
   -0.000111     0.000336     0.011718
```

Dividing by ne²/mₑ = 0.2818, also in that unit, gives 1/m in 1/mₑ:

```
    0.07125    -0.05339    -0.00040
   -0.05339     0.08999     0.00119
   -0.00040     0.00119     0.04158
```

Its principal masses are 7.4 along [−1 1 0], 24 along [0 0 1] and over 30 along [1 1 0]. The conductivity mass of grains side by side is their harmonic mean, 14.8 mₑ. The Fermi level lies 0.233 eV from the edge, inside the gap, where one parabolic band of free electrons would hold 3.03×10¹⁵ per cm³. The density-of-states mass is therefore (1.00×10¹⁷/3.03×10¹⁵)^(2/3) = 10.3 mₑ.

With four different tenths of the k-points left out of the fit, though never the two at the edges, the conductivity mass is 14.96, 14.83, 14.99 and 14.75. Its largest change, 0.20 mₑ, is taken as the error from the sampling. BoltzTraP2's four fits and sums, for both carriers, took 23 s on 4 CPUs (AMD EPYC).

Hotter carriers reach further from the edge, where a band is no longer a parabola and other valleys begin:

| Carriers | T (K) | Lightest | Middle | Heaviest | Conductivity mass | Density-of-states mass |
| --- | --- | --- | --- | --- | --- | --- |
| holes | 300 | 7.76 | 29.9 | over 30 | 18.5 | 11.9 |
| holes | 600 | 10.2 | over 30 | over 30 | 24.0 | 8.15 |
| holes | 900 | 11.6 | over 30 | over 30 | 28.0 | 6.53 |
| electrons | 300 | 7.42 | 24.0 | over 30 | 14.8 | 10.3 |
| electrons | 600 | 12.4 | over 30 | over 30 | 23.4 | 8.19 |
| electrons | 900 | 16.2 | over 30 | over 30 | over 30 | 6.85 |

### The undoped crystal

A band holds carriers as N = 2(m kT/2πħ²)^(3/2) levels at its edge would, with m the density-of-states mass above. Heat then excites nᵢ = √(N_c N_v) exp(−E_g/2kT) of each kind. The gap is 3.794 + 1.927 = 5.721 eV, with the correction from the dielectric-dependent hybrid of r²SCAN, and is kept at its value for atoms at rest. Hybrids differ in how much exact exchange they mix in, and so in the gap. In the calculation of this polymorph's optics, HSE06 widens it by 4.864 − 3.791 = 1.073 eV. That would multiply nᵢ at 300 K by exp((1.927 − 1.073) eV/2kT), which is about 1.5×10⁷, and shows how uncertain nᵢ is.

| T (K) | N_c (per cm³) | N_v (per cm³) | E_g/2kT | nᵢ (per cm³) | Fermi level above the valence top (eV) |
| --- | --- | --- | --- | --- | --- |
| 300 | 8.28×10²⁰ | 1.03×10²¹ | 110.65 | 8.12×10⁻²⁸ | 2.863 |
| 600 | 1.66×10²¹ | 1.65×10²¹ | 55.33 | 0.00156 | 2.860 |
| 900 | 2.34×10²¹ | 2.18×10²¹ | 36.88 | 2.16×10⁵ | 2.858 |

### Limits

A mass's error bar is its largest change when a tenth of the k-points is left out of the fit. That covers the sampling alone, and not the functional or the model. Spin–orbit coupling is left out of S33, though heavy elements make up much of a band edge in the run that relaxed the cell, so that side's mass is uncertain. No Boltzmann mobility is given for holes. The holes' conductivity mass is over 3 electron masses, so they would go only about an atomic spacing between collisions, and band transport doesn't describe them. No Boltzmann mobility is given for electrons. The electrons' conductivity mass is over 3 electron masses, so they would go only about an atomic spacing between collisions, and band transport doesn't describe them. Whether the crystal can be doped is a question for its defects.

## Thermoelectric transport in Sr3Sn2Mo7O28 (S33)

The bands are VASP's, in r²SCAN, with a Hubbard U where the polymorph has one.

The values are those of state S33, which stands for the polymorph. The bands, and any rates of scattering, are those of the calculation of the carriers.

### From the bands alone

The Seebeck coefficient S is the mean entropy that a carrier takes with it, over its charge. It depends on how the time between collisions changes with energy, and not on its size, so with few carriers, all of one kind, the bands nearly settle it. Rigid bands are filled to each doping. Two simple models show how much it hangs on the scattering: one time for all carriers, and a rate in proportion to the density of states, as sound waves give. σ/τ is the conductivity for each second of that one time. A mean S is tr(σS)/tr σ, in which each direction counts by its conductivity, so off-diagonal terms can put it outside the three entries shown. The second model's rate can turn the sign of S, which is that model's doing and no prediction. Where heat excites about as many carriers as the doping gives, electrons and holes cancel in S, which then hangs on the gap and on the ratio of their times.

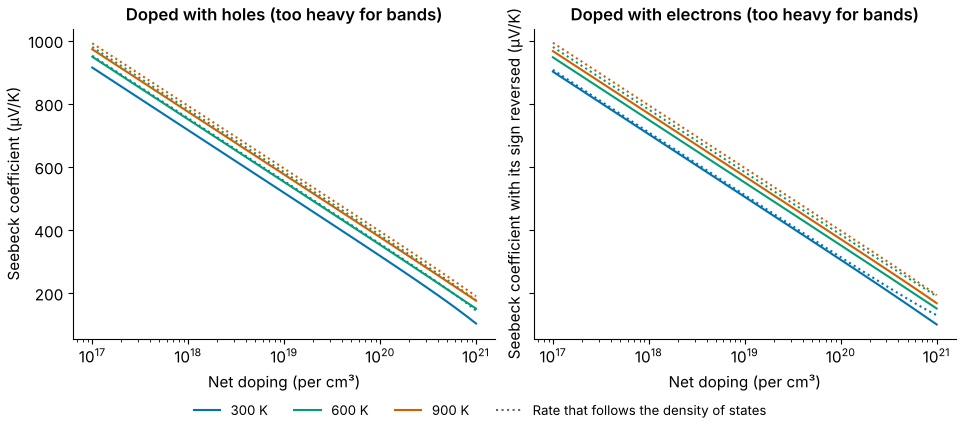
The Seebeck coefficient of Sr3Sn2Mo7O28 (S33) from its bands alone, for grains side by side. Solid lines give every carrier the same time between collisions, and dotted ones a rate of scattering in proportion to the density of states. Where the carriers are too heavy for bands, the values are only formal.

With holes, which are too heavy for band transport, so that these are formal values, BoltzTraP2's sums give the following, with S in μV/K:

| T (K) | Net doping per cm³ | Fermi level into the band (eV) | S xx | S yy | S zz | Mean S | Mean S in the second model | σ/τ (S/(m s)) |
| --- | --- | --- | --- | --- | --- | --- | --- | --- |
| 300 | 10¹⁷ | −0.239 | +945 | +900 | +926 | +914 | +952 | 1.53×10¹⁴ |
| 300 | 3×10¹⁷ | −0.210 | +850 | +805 | +831 | +820 | +857 | 4.58×10¹⁴ |
| 300 | 10¹⁸ | −0.179 | +747 | +701 | +727 | +716 | +753 | 1.53×10¹⁵ |
| 300 | 3×10¹⁸ | −0.151 | +652 | +606 | +633 | +621 | +659 | 4.58×10¹⁵ |
| 300 | 10¹⁹ | −0.120 | +548 | +503 | +529 | +517 | +555 | 1.53×10¹⁶ |
| 300 | 3×10¹⁹ | −0.091 | +453 | +408 | +434 | +422 | +460 | 4.56×10¹⁶ |
| 300 | 10²⁰ | −0.059 | +348 | +302 | +329 | +318 | +356 | 1.51×10¹⁷ |
| 300 | 3×10²⁰ | −0.027 | +248 | +204 | +230 | +220 | +259 | 4.39×10¹⁷ |
| 300 | 10²¹ | +0.016 | +127 | +85 | +109 | +103 | +145 | 1.29×10¹⁸ |
| 600 | 10¹⁷ | −0.502 | +966 | +922 | +996 | +949 | +980 | 1.17×10¹⁴ |
| 600 | 3×10¹⁷ | −0.445 | +872 | +827 | +901 | +854 | +885 | 3.52×10¹⁴ |
| 600 | 10¹⁸ | −0.383 | +768 | +723 | +797 | +750 | +781 | 1.17×10¹⁵ |
| 600 | 3×10¹⁸ | −0.326 | +673 | +629 | +703 | +655 | +686 | 3.52×10¹⁵ |
| 600 | 10¹⁹ | −0.264 | +569 | +525 | +599 | +552 | +583 | 1.17×10¹⁶ |
| 600 | 3×10¹⁹ | −0.207 | +474 | +430 | +504 | +457 | +488 | 3.50×10¹⁶ |
| 600 | 10²⁰ | −0.143 | +370 | +325 | +401 | +353 | +383 | 1.16×10¹⁷ |
| 600 | 3×10²⁰ | −0.082 | +273 | +228 | +309 | +257 | +287 | 3.39×10¹⁷ |
| 600 | 10²¹ | −0.004 | +161 | +114 | +218 | +151 | +178 | 1.04×10¹⁸ |
| 900 | 10¹⁷ | −0.775 | +981 | +940 | +1149 | +972 | +991 | 1.01×10¹⁴ |
| 900 | 3×10¹⁷ | −0.689 | +887 | +846 | +1054 | +878 | +897 | 3.02×10¹⁴ |
| 900 | 10¹⁸ | −0.596 | +783 | +742 | +951 | +774 | +793 | 1.01×10¹⁵ |
| 900 | 3×10¹⁸ | −0.511 | +688 | +647 | +856 | +679 | +698 | 3.02×10¹⁵ |
| 900 | 10¹⁹ | −0.417 | +584 | +544 | +752 | +575 | +594 | 1.00×10¹⁶ |
| 900 | 3×10¹⁹ | −0.332 | +490 | +449 | +658 | +481 | +500 | 3.01×10¹⁶ |
| 900 | 10²⁰ | −0.237 | +385 | +344 | +556 | +377 | +395 | 9.97×10¹⁶ |
| 900 | 3×10²⁰ | −0.147 | +289 | +248 | +466 | +281 | +299 | 2.94×10¹⁷ |
| 900 | 10²¹ | −0.036 | +179 | +138 | +378 | +176 | +190 | 9.23×10¹⁷ |

With four different tenths of the k-points left out of the fit, the mean S at 300 K and 10¹⁹ holes per cm³ is +517.4, +517.2, +516.8 and +518.0.

With electrons, which are too heavy for band transport, so that these are formal values, BoltzTraP2's sums give the following, with S in μV/K:

| T (K) | Net doping per cm³ | Fermi level into the band (eV) | S xx | S yy | S zz | Mean S | Mean S in the second model | σ/τ (S/(m s)) |
| --- | --- | --- | --- | --- | --- | --- | --- | --- |
| 300 | 10¹⁷ | −0.233 | −959 | −910 | −863 | −901 | −907 | 1.91×10¹⁴ |
| 300 | 3×10¹⁷ | −0.205 | −864 | −815 | −768 | −807 | −813 | 5.71×10¹⁴ |
| 300 | 10¹⁸ | −0.174 | −760 | −711 | −664 | −703 | −709 | 1.90×10¹⁵ |
| 300 | 3×10¹⁸ | −0.145 | −666 | −616 | −570 | −608 | −614 | 5.71×10¹⁵ |
| 300 | 10¹⁹ | −0.114 | −562 | −513 | −466 | −505 | −511 | 1.90×10¹⁶ |
| 300 | 3×10¹⁹ | −0.085 | −467 | −418 | −371 | −410 | −416 | 5.67×10¹⁶ |
| 300 | 10²⁰ | −0.053 | −364 | −313 | −266 | −305 | −314 | 1.85×10¹⁷ |
| 300 | 3×10²⁰ | −0.022 | −269 | −214 | −167 | −209 | −222 | 5.23×10¹⁷ |
| 300 | 10²¹ | +0.019 | −170 | −97 | −53 | −100 | −130 | 1.40×10¹⁸ |
| 600 | 10¹⁷ | −0.503 | −1004 | −932 | −905 | −947 | −980 | 1.20×10¹⁴ |
| 600 | 3×10¹⁷ | −0.446 | −909 | −837 | −810 | −852 | −885 | 3.61×10¹⁴ |
| 600 | 10¹⁸ | −0.383 | −806 | −733 | −707 | −748 | −781 | 1.20×10¹⁵ |
| 600 | 3×10¹⁸ | −0.327 | −711 | −638 | −612 | −654 | −687 | 3.61×10¹⁵ |
| 600 | 10¹⁹ | −0.264 | −607 | −535 | −508 | −550 | −583 | 1.20×10¹⁶ |
| 600 | 3×10¹⁹ | −0.207 | −512 | −440 | −413 | −455 | −488 | 3.59×10¹⁶ |
| 600 | 10²⁰ | −0.144 | −408 | −335 | −309 | −351 | −385 | 1.18×10¹⁷ |
| 600 | 3×10²⁰ | −0.084 | −313 | −238 | −212 | −256 | −291 | 3.42×10¹⁷ |
| 600 | 10²¹ | −0.009 | −204 | −125 | −103 | −151 | −190 | 1.01×10¹⁸ |
| 900 | 10¹⁷ | −0.780 | −1004 | −948 | −928 | −967 | −993 | 9.34×10¹³ |
| 900 | 3×10¹⁷ | −0.695 | −909 | −853 | −834 | −872 | −898 | 2.80×10¹⁴ |
| 900 | 10¹⁸ | −0.602 | −805 | −749 | −730 | −768 | −795 | 9.34×10¹⁴ |
| 900 | 3×10¹⁸ | −0.516 | −710 | −655 | −635 | −673 | −700 | 2.80×10¹⁵ |
| 900 | 10¹⁹ | −0.423 | −607 | −551 | −531 | −570 | −596 | 9.33×10¹⁵ |
| 900 | 3×10¹⁹ | −0.337 | −512 | −456 | −436 | −475 | −501 | 2.79×10¹⁶ |
| 900 | 10²⁰ | −0.243 | −407 | −352 | −332 | −371 | −397 | 9.22×10¹⁶ |
| 900 | 3×10²⁰ | −0.154 | −311 | −255 | −236 | −275 | −302 | 2.70×10¹⁷ |
| 900 | 10²¹ | −0.046 | −199 | −146 | −127 | −168 | −193 | 8.23×10¹⁷ |

With four different tenths of the k-points left out of the fit, the mean S at 300 K and 10¹⁹ electrons per cm³ is −505.1, −504.7, −504.5 and −504.3.

### Limits

The error bar on a Seebeck coefficient from the bands alone is its largest change when a tenth of the k-points is left out of the fit. That covers the sampling alone, and not the functional or the model. Spin–orbit coupling is left out of S33, though heavy elements make up much of a band edge in the run that relaxed the cell, so that side's mass is uncertain. No power factor is given for holes. The holes' conductivity mass is over 3 electron masses, so they would go only about an atomic spacing between collisions, and band transport doesn't describe them. No power factor is given for electrons. The electrons' conductivity mass is over 3 electron masses, so they would go only about an atomic spacing between collisions, and band transport doesn't describe them. The holes are so heavy that they may hop, and the Seebeck coefficient of a band then doesn't apply. The electrons are so heavy that they may hop, and the Seebeck coefficient of a band then doesn't apply. The bands are taken as rigid, and as they are at 0 K. Whether the crystal can be doped so far, or survives these temperatures, isn't decided here.
